# Simulated properties of Ce2Zn3Te4F6, polymorph S8

The nominal charges in Ce2Zn3Te4F6 are Ce +4, Zn +2, Te -2 and F -1. A structure search gave the polymorphs and their orderings their names. “The learned potential” is the interatomic potential of that search. Our DFT code, like VASP, is a plane-wave DFT code. r²SCAN+EpsX is a hybrid whose share of exact exchange is set by the crystal's calculated ε∞. These logs supplement a report on the compound, whose other calculations supply the inputs that aren't derived here.

S8, an ordered state, as partly relaxed in r²SCAN+rVV10 with no U, in fractional coordinates:
P1; a 7.288, b 13.270, c 14.725, α 114.4, β 90.5, γ 90.3
Ce 0.461 0.559 0.898
Ce 0.962 0.548 0.772
Ce 0.967 0.508 0.506
Ce 0.461 0.501 0.125
Ce 0.463 0.496 0.372
Ce 0.962 0.472 0.238
Ce 0.961 0.534 0.013
Ce 0.467 0.531 0.633
Zn 0.361 0.836 0.855
Zn 0.348 0.827 0.143
Zn 0.866 0.905 0.749
Zn 0.889 0.919 0.048
Zn 0.840 0.206 0.992
Zn 0.017 0.229 0.598
Zn 0.378 0.120 0.381
Zn 0.599 0.956 0.566
Zn 0.000 0.916 0.360
Zn 0.376 0.105 0.800
Zn 0.384 0.118 0.096
Zn 0.856 0.201 0.282
Te 0.766 0.151 0.677
Te 0.486 0.222 0.986
Te 0.300 0.244 0.712
Te 0.019 0.130 0.404
Te 0.528 0.923 0.310
Te 0.038 0.794 0.580
Te 0.006 0.819 0.864
Te 0.998 0.816 0.158
Te 0.505 0.224 0.279
Te 0.519 0.245 0.559
Te 0.012 0.127 0.108
Te 0.999 0.110 0.820
Te 0.504 0.903 0.723
Te 0.516 0.912 0.031
Te 0.308 0.881 0.449
Te 0.804 0.804 0.435
F 0.145 0.555 0.387
F 0.961 0.425 0.845
F 0.657 0.439 0.487
F 0.644 0.467 0.976
F 0.273 0.464 0.977
F 0.278 0.489 0.749
F 0.146 0.566 0.161
F 0.647 0.483 0.752
F 0.783 0.596 0.655
F 0.461 0.677 0.804
F 0.275 0.413 0.213
F 0.153 0.595 0.653
F 0.775 0.623 0.927
F 0.274 0.438 0.484
F 0.448 0.661 0.078
F 0.971 0.394 0.609
F 0.960 0.362 0.336
F 0.649 0.416 0.212
F 0.474 0.628 0.535
F 0.783 0.550 0.389
F 0.780 0.571 0.161
F 0.464 0.612 0.291
F 0.150 0.620 0.927
F 0.939 0.372 0.058
Ce has 8 or 9 Te/F at 2.27–3.52 Å; Zn has 3 or 4 Te/F at 2.08–2.78 Å (uncounted ones from 2.13); Te–Te contacts of 2.76–3.09 Å.
By those neighbours, the Ce polyhedra share edges and faces with one another and form sheets; the Zn polyhedra share corners with one another and form sheets. All the bonds between cations and anions together form a three-dimensional network.

A calculation below may use another cell or other axes, or relax the structure again.

## Magnetism of Ce2Zn3Te4F6, polymorph S8

These runs look for the magnetic ground state. They fix a Hubbard U, try several fillings of the open shells, and go on to compare spin orders where there are any to compare.

Starting structure, polymorph S8, from a relaxation in r²SCAN+rVV10 that didn't meet its tolerances
atoms  volume (Å³ an atom)
60     21.608

Our DFT code, linear response in r²SCAN+U, polymorph S8, in a first state, with U in = Ce 4.0 eV, cell repeated 1×1×1
Crystal: 60 atoms, lattice volume = 1296.466 Å³
Ce (atom 52 and its equivalents): n₀ = 1.1306, χ₀ = -0.0269 eV⁻¹, χ = -0.0246 eV⁻¹, U = 3.586 eV
Ce (atom 53 and its equivalents): n₀ = 1.1295, χ₀ = -0.0279 eV⁻¹, χ = -0.0254 eV⁻¹, U = 3.566 eV
Ce (atom 54 and its equivalents): n₀ = 1.1254, χ₀ = -0.0267 eV⁻¹, χ = -0.0244 eV⁻¹, U = 3.501 eV
Ce (atom 55 and its equivalents): n₀ = 1.1301, χ₀ = -0.0276 eV⁻¹, χ = -0.0251 eV⁻¹, U = 3.602 eV
Ce (atom 56 and its equivalents): n₀ = 1.1313, χ₀ = -0.0281 eV⁻¹, χ = -0.0255 eV⁻¹, U = 3.588 eV
Ce (atom 57 and its equivalents): n₀ = 1.1319, χ₀ = -0.0271 eV⁻¹, χ = -0.0247 eV⁻¹, U = 3.599 eV
Ce (atom 58 and its equivalents): n₀ = 1.1289, χ₀ = -0.0273 eV⁻¹, χ = -0.0249 eV⁻¹, U = 3.576 eV
Ce (atom 59 and its equivalents): n₀ = 1.1313, χ₀ = -0.0275 eV⁻¹, χ = -0.0250 eV⁻¹, U = 3.574 eV

Our DFT code, linear response in r²SCAN+U, polymorph S8, in the lowest state of the search below, with U in = Ce 3.57 eV, cell repeated 1×1×1
Crystal: 60 atoms, lattice volume = 1296.466 Å³
Ce (atom 52 and its equivalents): n₀ = 1.1359, χ₀ = -0.0287 eV⁻¹, χ = -0.0260 eV⁻¹, U = 3.682 eV
Ce (atom 53 and its equivalents): n₀ = 1.1349, χ₀ = -0.0299 eV⁻¹, χ = -0.0269 eV⁻¹, U = 3.670 eV
Ce (atom 54 and its equivalents): n₀ = 1.1306, χ₀ = -0.0286 eV⁻¹, χ = -0.0259 eV⁻¹, U = 3.601 eV
Ce (atom 55 and its equivalents): n₀ = 1.1357, χ₀ = -0.0295 eV⁻¹, χ = -0.0266 eV⁻¹, U = 3.701 eV
Ce (atom 56 and its equivalents): n₀ = 1.1367, χ₀ = -0.0300 eV⁻¹, χ = -0.0270 eV⁻¹, U = 3.686 eV
Ce (atom 57 and its equivalents): n₀ = 1.1376, χ₀ = -0.0290 eV⁻¹, χ = -0.0262 eV⁻¹, U = 3.706 eV
Ce (atom 58 and its equivalents): n₀ = 1.1343, χ₀ = -0.0292 eV⁻¹, χ = -0.0264 eV⁻¹, U = 3.679 eV
Ce (atom 59 and its equivalents): n₀ = 1.1368, χ₀ = -0.0295 eV⁻¹, χ = -0.0266 eV⁻¹, U = 3.695 eV

U by element, polymorph S8. The U used comes from the state before the last search, as the mean over that element's sites, and the last column is how far it moves when recalculated in that search's lowest state
element  U used (eV)  from             change (eV)
Ce       3.57         linear response  0.11

Occupation-matrix control in r²SCAN+U, polymorph S8, Ce with 1 electrons: 12 of 12 starts converged (its two orbital bases give 11 distinct high-spin fillings), and the lowest 10 are listed.

start                above lowest (eV an ion)  gap (eV)  moments (μB)
↑ xyz, ↓ none        0.0000                    1.46      Ce |m| 0.93 to 0.95
↑ x(x2-3y2), ↓ none  0.0004                    1.46      Ce |m| 0.93 to 0.95
↑ x(y2-z2), ↓ none   0.0006                    1.46      Ce |m| 0.93 to 0.95
↑ xz2, ↓ none        0.0006                    1.46      Ce |m| 0.93 to 0.95
↑ none, ↓ none       0.0006                    1.46      Ce |m| 0.93 to 0.95
↑ yz2, ↓ none        0.0010                    1.46      Ce |m| 0.93 to 0.95
↑ y(z2-x2), ↓ none   0.0013                    1.46      Ce |m| 0.93 to 0.95
↑ y(3x2-y2), ↓ none  0.0017                    1.46      Ce |m| 0.93 to 0.95
↑ z3, ↓ none         0.0020                    1.46      Ce |m| 0.93 to 0.95
↑ z(x2-y2), ↓ none   0.0111                    1.46      Ce |m| 0.93 to 0.95

The routes to the ground state at that U, polymorph S8. Each is named for its start, which the run is free to leave. The fillings tried have the nominal charge's count of electrons, or one within an electron of it. Where none of them beat the state that the search began with, an element's lowest filling is that state's
route                          E (eV)         gap (eV)  moments (μB)
lowest of all                  -224052.0431   1.46      Ce +0.95,+0.94,+0.95,+0.93,+0.94,+0.95,+0.94,+0.94
each element's lowest filling  -224052.04309  1.46      Ce +0.95,+0.94,+0.95,+0.93,+0.94,+0.95,+0.94,+0.94
Our code's search              -224051.99521  1.461     Ce +0.95,-0.94,+0.95,-0.93,+0.94,-0.95,+0.94,-0.94
U-ramping                      not converged            none

Unlike fillings after relaxation of the cell and atoms in r²SCAN+U+D4, polymorph S8. The spin orders are calculated on filling 1
state      atoms  volume (Å³ an atom)  space group  E (eV)         gap (eV)  moments (μB)
filling 1  60     21.885               P1           -224057.45683  1.486     Ce +0.95,+0.94,+0.95,+0.93,+0.94,+0.95,+0.94,+0.94
filling 2  60     21.878               P1           -224057.37689  1.482     Ce +0.95,+0.94,+0.95,+0.93,+0.94,+0.95,+0.94,+0.94

The same in HSE06+D4, polymorph S8
state      E (eV)         gap (eV)  moments (μB)
filling 1  -223693.92671  1.955     Ce +0.95,+0.94,+0.95,+0.93,+0.94,+0.95,-0.94,+0.94
filling 2  -223693.8499   1.951     Ce +0.95,+0.94,+0.95,+0.93,+0.94,+0.95,+0.94,+0.94

The primitive cell to which the supercells and wavevectors below refer, and its spins, polymorph S8
a =   7.3154   0.0088   0.0015  (Å; length 7.315)
b =  -0.0877  13.3347   0.0335  (Å; length 13.335)
c =  -0.1165  -6.0916  13.4455  (Å; length 14.762)
element  fractional position   moment (μB)
Ce       0.4614 0.5645 0.9013  +0.95
Ce       0.9614 0.5482 0.7721  +0.94
Ce       0.9661 0.5065 0.5055  +0.95
Ce       0.4621 0.5027 0.1268  +0.94
Ce       0.4633 0.4934 0.3724  +0.94
Ce       0.9627 0.4711 0.2381  +0.95
Ce       0.9616 0.5371 0.0153  +0.94
Ce       0.4654 0.5267 0.6329  +0.94

Collinear spin orders in r²SCAN+U, polymorph S8: the lowest 14 of 33, each against parallel spins in its own supercell (rows of the matrix on the primitive cell)
supercell    spins             above parallel (meV a primitive cell)  gap (eV)
100/020/001  ududududuudduudd  -1.330                                 1.36
110/020/001  dduudduuuudduudd  -1.246                                 1.35
101/010/002  dudududuudududud  -1.219                                 1.35
200/010/001  dduudduuuudduudd  -1.090                                 1.35
101/010/002  uduuududduddduuu  -1.026                                 1.35
100/011/002  ddududduuududuuu  -1.006                                 1.36
100/011/002  duddduduuduuddud  -1.002                                 1.36
100/010/001  uduudddd          -0.987                                 1.35
100/011/002  dduududuuuddudud  -0.950                                 1.36
100/010/001  uududuud          -0.906                                 1.35
100/010/001  uddduudd          -0.828                                 1.35
100/011/002  uddduudddduddduu  -0.782                                 1.36
100/020/001  uududuudddududdu  -0.781                                 1.36
100/011/002  dddduudduududduu  -0.761                                 1.36

The order that is called the lowest from here on, polymorph S8
ududududuudduudd in 100/020/001

Heisenberg fit, E = −Σ J s·s′ over pairs of unit spins within 12.0 Å, polymorph S8: 33 orders, rms energy 0.726 meV, rms miss of an order that is left out 0.255 meV
pair   distance (Å)  pairs a cell  J (meV)         error (meV)
Ce–Ce  3.65–3.78     8             -0.074          0.008
Ce–Ce  4.05–4.19     16            0.006           0.005
Ce–Ce  6.60–6.76     16            not determined
Ce–Ce  7.32–7.47     15            not determined
Ce–Ce  7.52–7.52     1             not determined
Ce–Ce  8.15–8.29     16            not determined
Ce–Ce  9.85–10.02    15            not determined
Ce–Ce  10.07–10.07   1             not determined
Ce–Ce  10.31–10.51   15            not determined
Ce–Ce  10.55–10.55   1             not determined
Ce–Ce  11.02–11.19   24            not determined
Ce–Ce  11.37–11.55   4             not determined
Ce–Ce  11.59–11.65   2             not determined
Ce–Ce  11.95–11.95   1             not determined

Classical Monte Carlo on the fitted couplings, without anisotropy, polymorph S8. Those that aren't determined keep the damped fit's own values. The order parameter m is the root of the spins' share in their strongest wavevector, and the other columns are the largest cell's. χ is from the net moment's mean square with nothing subtracted, so in a cell with a net moment it grows with the cell
T (K)   m, 384 spins  m, 1024 spins  m, 3456 spins  C (k_B a spin)  χ (μB/T a spin)  net moment / saturation  wavevector
0.0137  0.531         0.639          0.517          1.01            0.113            0.001                    0.5 0.167 0
0.0182  0.541         0.554          0.502          0.97            0.125            0.002                    0.5 0.333 0
0.0241  0.506         0.521          0.433          1.15            0.123            0.002                    0.5 0.333 0
0.032   0.416         0.499          0.376          1.01            0.131            0.002                    0.5 0.333 0
0.0425  0.430         0.402          0.341          0.95            0.121            0.002                    0.5 0.167 0
0.0564  0.388         0.371          0.267          0.92            0.109            0.003                    0.5 0.333 0
0.0748  0.366         0.320          0.232          1.14            0.127            0.003                    0.5 0.333 0

Peaks in that Monte Carlo, polymorph S8
spins  peak of m's variance (K)  maximum of smoothed C (K)  its height (k_B a spin)
384    0.02                      0.0259                     1.04
1024   0.02                      0.032                      1.14
3456   0.03                      0.152                      1.10
peak of m's variance for 8 sets of couplings drawn from the fit's errors, each cooled through half as many temperatures, 384 spins (K): 0.04, 0.02, 0.02, 0.04, 0.03, 0.02, 0.01, 0.02
their standard deviation (K): 0.01
m at the lowest temperature (0.0137 K), from the smallest cell to the largest: 0.531, 0.639, 0.517
the largest cell's strongest wavevector at the 12 temperatures below the peak: 0.5 0.333 0 at 10; 0.5 0.167 0 at 2
its highest m there: 0.560, too low to establish an order with one wavevector

The lowest order after its own relaxation in r²SCAN+U+D4, polymorph S8. A supercell has its own k-mesh, so this energy doesn't compare with the primitive cell's
state         atoms  volume (Å³ an atom)  space group  E (eV)         gap (eV)  moments (μB)
lowest order  120    21.885               P1           -448114.91603  1.487     Ce |m| 0.93 to 0.95



Our DFT code, the lowest of the runs with spin–orbit coupling, polymorph S8. Fully relativistic potentials give this energy a zero of its own.
r²SCAN+U gives a shell that isn't half full too little orbital moment, in an f shell by several times, so its orbital and total moments here are unreliable
Magnetization: |M| = 7.9234 μB,  M = (+0.0003, -5.6017, -5.6037) μB
E sigma→0 (E₀):  -447449.855821 eV
Magnetization: |M| = 7.9234 μB,  M = (+0.0004, -5.6017, -5.6037) μB
E sigma→0 (E₀):  -447449.855824 eV
--- Hubbard shell moments (per corrected site; Tr N in electrons; μ in μ_B) ---
  shell 0 (Ce): Tr N=1.1340  μ_S=(+0.0000, -0.7002, -0.7004)  μ_L=(-0.0026, +0.1259, +0.1373)  μ=(-0.0025, -0.5744, -0.5631)
  shell 1 (Ce): Tr N=1.1321  μ_S=(-0.0000, -0.6996, -0.6998)  μ_L=(+0.0030, +0.1334, +0.1381)  μ=(+0.0030, -0.5662, -0.5616)
  shell 2 (Ce): Tr N=1.1282  μ_S=(+0.0001, +0.6994, +0.6997)  μ_L=(-0.0034, -0.1278, -0.1386)  μ=(-0.0033, +0.5717, +0.5611)
  shell 3 (Ce): Tr N=1.1328  μ_S=(+0.0000, -0.6999, -0.7002)  μ_L=(-0.0040, +0.1284, +0.1385)  μ=(-0.0040, -0.5715, -0.5617)
  shell 4 (Ce): Tr N=1.1336  μ_S=(-0.0000, +0.7005, +0.7006)  μ_L=(+0.0001, -0.1334, -0.1419)  μ=(+0.0001, +0.5671, +0.5586)
  (the other shells' lines are left out)

Our DFT code, high-frequency dielectric tensor by linear response in HSE06, polymorph S8, and the hybrid's share of exact exchange
  5.858   -0.082    0.156
 -0.082    4.396   -0.963
  0.156   -0.963    5.641
3 / trace = 3 / 15.895 = 0.189
Our DFT code warned that the k-mesh looks too coarse for this response.

On the structure relaxed in r2SCAN+EpsX+D4, polymorph S8 (120 atoms, P1, 21.66 Å³ an atom). The gaps are between the points of a coarse k-mesh, and so are upper limits
method and order                E (eV)         gap (eV)  net moment (μB)  moments (μB)
r2SCAN+EpsX+D4, lowest order    -448076.40194  2.489     0.0              Ce |m| 0.94 to 0.95
r2SCAN+EpsX+D4, parallel spins  -448076.3999   2.489     14.0             Ce |m| 0.94 to 0.95
HSE06+D4, lowest order          -447388.00454  2.011     0.0              Ce |m| 0.93 to 0.95
runs in which some moments turned over or changed size, to under a third, and which so ended in another state than they started in: the first row; the second row

The lowest order's own cell after that relaxation, and its moments over 0.3 μB, polymorph S8
a =  -7.2811  -0.0117  -0.0034  (Å; length 7.281)
b =   0.1150   6.0851 -13.3908  (Å; length 14.709)
c =   0.2787 -20.5446 -13.4526  (Å; length 24.559)
element  fractional position   moment (μB)
Ce       0.5391 0.8808 0.2185  +0.95
Ce       0.0392 0.0018 0.2260  -0.94
Ce       0.0343 0.2479 0.2465  +0.95
Ce       0.5383 0.6246 0.2485  -0.94
Ce       0.5370 0.3744 0.2530  +0.94
Ce       0.0377 0.4976 0.2641  -0.95
Ce       0.0389 0.7533 0.2315  +0.94
Ce       0.5351 0.1303 0.2375  -0.94
Ce       0.5391 0.3808 0.7185  +0.95
Ce       0.0392 0.5018 0.7259  +0.94
Ce       0.0343 0.7479 0.7465  -0.95
Ce       0.5384 0.1246 0.7485  -0.94
Ce       0.5370 0.8744 0.7530  +0.94
Ce       0.0377 0.9976 0.7641  +0.95
Ce       0.0389 0.2533 0.7315  -0.94
Ce       0.5351 0.6303 0.7375  -0.94

### Limits

An order is the lowest only among the collinear ones that were tried, and on the one state of the open shells that they started from. Any temperature is for classical spins with fitted couplings. For an open f shell that isn't half filled, those leave out the shell's large anisotropy, and the temperature is no prediction.

## Thermal expansion and heat capacity of polymorph S8

The phonons here are calculated in the learned interatomic potential that was used for the structure search.

A harmonic crystal doesn't expand. A real one does because its frequencies change with strain, so that straining it can lower the phonons' free energy at the cost of some elastic energy. Two routes are taken. The first expands to first order about the static structure, which gives every direction. The second finds the least of the free energy over several volumes, which also gives the bulk modulus against temperature, but it keeps the static shape of the cell at each volume. Neither includes the change of frequency that the phonons' own amplitudes bring.

### Polymorph S8

The structure (P1, 60 atoms) was taken from DFT and relaxed again in the learned potential, since phonons need a structure at rest in the forces that are used. Its volume went from 21.608 to 21.560 Å³ per atom, a change of −0.2%, and the furthest that an atom moved within the cell was 0.114 Å. The conventional cell is then a = 7.266, b = 13.246 and c = 14.753 Å, with α = 114.3°, β = 90.4° and γ = 90.5°.

The force constants come from moving each of the 60 atoms of the primitive cell by ±0.02 Å along three axes, in a supercell of 1860 atoms whose shortest repeat is 37.0 Å. On a mesh of 10×6×6 wave vectors, which avoids Γ, the frequencies reach 13.17 THz and average 5.48 THz. The lowest is 0.17 THz, so none is imaginary.

The mesh's modes are spread as follows, per atom of the crystal. Each mode is divided among the elements by their shares of its kinetic energy.

| Frequency (THz) | All | F | Zn | Te | Ce |
| --- | --- | --- | --- | --- | --- |
| 0.00 to 0.44 | 0.0030 | 0.0003 | 0.0006 | 0.0015 | 0.0007 |
| 0.44 to 0.88 | 0.0363 | 0.0023 | 0.0067 | 0.0207 | 0.0066 |
| 0.88 to 1.32 | 0.1223 | 0.0057 | 0.0277 | 0.0696 | 0.0194 |
| 1.32 to 1.76 | 0.2240 | 0.0082 | 0.0609 | 0.1218 | 0.0331 |
| 1.76 to 2.20 | 0.1824 | 0.0076 | 0.0504 | 0.0888 | 0.0357 |
| 2.20 to 2.64 | 0.1035 | 0.0073 | 0.0217 | 0.0485 | 0.0260 |
| 2.64 to 3.07 | 0.1101 | 0.0092 | 0.0256 | 0.0447 | 0.0306 |
| 3.07 to 3.51 | 0.1380 | 0.0130 | 0.0292 | 0.0578 | 0.0380 |
| 3.51 to 3.95 | 0.1396 | 0.0190 | 0.0215 | 0.0646 | 0.0345 |
| 3.95 to 4.39 | 0.1377 | 0.0309 | 0.0312 | 0.0539 | 0.0217 |
| 4.39 to 4.83 | 0.1497 | 0.0341 | 0.0491 | 0.0482 | 0.0184 |
| 4.83 to 5.27 | 0.1548 | 0.0354 | 0.0582 | 0.0433 | 0.0180 |
| 5.27 to 5.71 | 0.1965 | 0.0326 | 0.0823 | 0.0647 | 0.0170 |
| 5.71 to 6.15 | 0.1761 | 0.0424 | 0.0757 | 0.0459 | 0.0121 |
| 6.15 to 6.59 | 0.1483 | 0.0660 | 0.0473 | 0.0214 | 0.0135 |
| 6.59 to 7.03 | 0.1098 | 0.0918 | 0.0053 | 0.0020 | 0.0107 |
| 7.03 to 7.47 | 0.0873 | 0.0680 | 0.0017 | 0.0006 | 0.0170 |
| 7.47 to 7.91 | 0.1034 | 0.0899 | 0.0015 | 0.0006 | 0.0115 |
| 7.91 to 8.34 | 0.0930 | 0.0835 | 0.0011 | 0.0005 | 0.0079 |
| 8.34 to 8.78 | 0.0681 | 0.0629 | 0.0005 | 0.0002 | 0.0044 |
| 8.78 to 9.22 | 0.0896 | 0.0850 | 0.0004 | 0.0003 | 0.0040 |
| 9.22 to 9.66 | 0.0886 | 0.0852 | 0.0003 | 0.0002 | 0.0030 |
| 9.66 to 10.10 | 0.0737 | 0.0705 | 0.0002 | 0.0001 | 0.0028 |
| 10.10 to 10.54 | 0.0739 | 0.0696 | 0.0003 | 0.0001 | 0.0039 |
| 10.54 to 10.98 | 0.0556 | 0.0515 | 0.0001 | 0.0000 | 0.0039 |
| 10.98 to 11.42 | 0.0066 | 0.0062 | 0.0000 | 0.0000 | 0.0004 |
| 11.42 to 11.86 | 0.0142 | 0.0131 | 0.0001 | 0.0000 | 0.0009 |
| 11.86 to 12.30 | 0.0431 | 0.0405 | 0.0002 | 0.0000 | 0.0025 |
| 12.30 to 12.74 | 0.0357 | 0.0345 | 0.0001 | 0.0000 | 0.0012 |
| 12.74 to 13.18 | 0.0351 | 0.0339 | 0.0002 | 0.0000 | 0.0010 |

#### Heat capacity and entropy

With x = hν/kT, a mode adds k·x²eˣ/(eˣ − 1)² to the heat capacity, k[x/(eˣ − 1) − ln(1 − e⁻ˣ)] to the entropy, and hν/2 + kT ln(1 − e⁻ˣ) to the free energy. These are averaged over the mesh, and given per atom. The mean square frequency is 39.38 THz², which corresponds to a Debye temperature of (h/k)·√(5⟨ν²⟩/3) = 389 K.

| T (K) | Free energy (meV) | Energy (meV) | Entropy (k) | Cv (k) | Cv (J/(g K)) |
| --- | --- | --- | --- | --- | --- |
| 0 | 33.98 | 33.98 | 0.0000 | 0.0000 | 0.0000 |
| 30 | 33.79 | 34.40 | 0.2380 | 0.4645 | 0.0526 |
| 40 | 33.51 | 34.90 | 0.4022 | 0.6872 | 0.0779 |
| 50 | 33.09 | 35.59 | 0.5791 | 0.9057 | 0.1026 |
| 75 | 31.35 | 38.09 | 1.0430 | 1.4000 | 0.1586 |
| 100 | 28.60 | 41.54 | 1.5013 | 1.7865 | 0.2024 |
| 125 | 24.90 | 45.71 | 1.9322 | 2.0706 | 0.2346 |
| 150 | 20.30 | 50.41 | 2.3289 | 2.2763 | 0.2579 |
| 200 | 8.73 | 60.83 | 3.0231 | 2.5363 | 0.2874 |
| 250 | −5.59 | 72.10 | 3.6063 | 2.6826 | 0.3039 |
| 300 | −22.23 | 83.86 | 4.1038 | 2.7709 | 0.3139 |
| 350 | −40.86 | 95.93 | 4.5355 | 2.8275 | 0.3204 |
| 400 | −61.24 | 108.20 | 4.9157 | 2.8658 | 0.3247 |
| 450 | −83.16 | 120.61 | 5.2549 | 2.8928 | 0.3278 |
| 500 | −106.47 | 133.12 | 5.5607 | 2.9124 | 0.3300 |
| 600 | −156.76 | 158.34 | 6.0943 | 2.9385 | 0.3329 |
| 700 | −211.28 | 183.74 | 6.5485 | 2.9546 | 0.3348 |
| 800 | −269.45 | 209.25 | 6.9438 | 2.9651 | 0.3359 |
| 900 | −330.82 | 234.83 | 7.2935 | 2.9723 | 0.3368 |
| 1000 | −395.04 | 260.47 | 7.6069 | 2.9775 | 0.3374 |

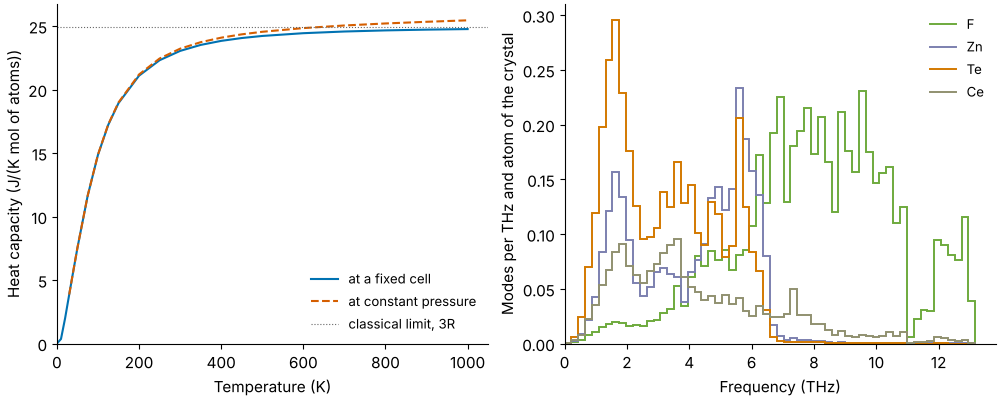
The lattice's heat capacity in S8 (left), and the density of the phonons from which it comes, divided among the elements by their shares of each mode's kinetic energy (right).

#### Stiffness

The cell was strained by ±0.6% in each of the six Voigt directions, with shears as engineering strains, and its atoms were relaxed each time. x, y and z are the Cartesian axes in which the conventional cell's unit vectors are a = (1.000, 0.000, 0.000), b = (−0.008, 1.000, 0.000), c = (−0.008, −0.412, 0.911). Stresses are in GPa, and positive in tension.

| Strain | xx | yy | zz | yz | xz | xy | Energy (meV/atom) | Largest shift (Å) |
| --- | --- | --- | --- | --- | --- | --- | --- | --- |
| +xx | 0.636 | 0.147 | 0.188 | −0.064 | 0.013 | −0.009 | 0.260 | 0.031 |
| −xx | −0.654 | −0.156 | −0.199 | 0.065 | −0.014 | 0.010 | 0.266 | 0.026 |
| +yy | 0.147 | 0.349 | 0.223 | −0.054 | −0.004 | −0.010 | 0.145 | 0.022 |
| −yy | −0.154 | −0.360 | −0.232 | 0.053 | 0.003 | 0.010 | 0.145 | 0.022 |
| +zz | 0.191 | 0.227 | 0.586 | −0.105 | 0.001 | −0.005 | 0.239 | 0.038 |
| −zz | −0.198 | −0.233 | −0.601 | 0.107 | −0.002 | 0.005 | 0.245 | 0.033 |
| +yz | −0.066 | −0.054 | −0.111 | 0.151 | −0.004 | 0.002 | 0.064 | 0.015 |
| −yz | 0.064 | 0.051 | 0.106 | −0.152 | 0.003 | −0.002 | 0.061 | 0.013 |
| +xz | 0.011 | −0.005 | −0.001 | −0.004 | 0.171 | −0.058 | 0.072 | 0.009 |
| −xz | −0.015 | 0.003 | −0.001 | 0.004 | −0.171 | 0.058 | 0.069 | 0.009 |
| +xy | −0.010 | −0.010 | −0.006 | 0.002 | −0.058 | 0.092 | 0.037 | 0.013 |
| −xy | 0.009 | 0.009 | 0.004 | −0.002 | 0.058 | −0.092 | 0.040 | 0.013 |

Each column of the stiffness is the difference between two such stresses over 0.012. So C₁₁ = (0.636 − (−0.654))/0.012 = 107.5 GPa. Making the matrix symmetric and giving it the relaxed structure's symmetry changes no entry by more than 0.3 GPa.

| C (GPa) | xx | yy | zz | yz | xz | xy |
| --- | --- | --- | --- | --- | --- | --- |
| xx | 107.5 | 25.2 | 32.3 | −10.8 | 2.2 | −1.6 |
| yy | 25.2 | 59.1 | 38.1 | −8.8 | −0.6 | −1.6 |
| zz | 32.3 | 38.1 | 99.0 | −17.9 | 0.1 | −0.8 |
| yz | −10.8 | −8.8 | −17.9 | 25.3 | −0.6 | 0.3 |
| xz | 2.2 | −0.6 | 0.1 | −0.6 | 28.5 | −9.6 |
| xy | −1.6 | −1.6 | −0.8 | 0.3 | −9.6 | 15.3 |

Its least eigenvalue is 10.2 GPa, so it resists every strain. Its inverse is the compliance S, and one over the sum of S's upper left nine entries is the static bulk modulus under even pressure, 42.0 GPa.

#### Grüneisen parameters

The force constants were calculated again in each of the twelve strained cells. A mode with eigenvector e and angular frequency ω then has γᵢ = −⟨e|∂D/∂εᵢ|e⟩/(2ω²) = −∂ln ω/∂εᵢ, where D is the dynamical matrix, and its volume parameter is the mean of γ along x, y and z. The optical modes at Γ are these. Modes within 0.005 THz share their mean. No separate long-range electric term is added to the phonons, so the splitting of longitudinal from transverse optical modes is missing at Γ and rough near it.

| Mode | THz | Mostly | γ xx | γ yy | γ zz | γ volume |
| --- | --- | --- | --- | --- | --- | --- |
| 4 | 0.72 | Te 49% | −5.87 | 0.28 | −9.06 | −4.88 |
| 5 | 0.83 | Ce 43% | −0.22 | −1.09 | −1.21 | −0.84 |
| 6 | 0.95 | Te 60% | 3.33 | −0.85 | 3.43 | 1.97 |
| 7 | 1.05 | Te 54% | −1.00 | −2.44 | −3.84 | −2.43 |
| 8 | 1.10 | Te 58% | −0.50 | −0.34 | −1.00 | −0.61 |
| 9 | 1.19 | Te 69% | −1.92 | −0.24 | −1.42 | −1.19 |
| 10 | 1.22 | Te 67% | 0.59 | 0.07 | 0.20 | 0.29 |
| 11 | 1.27 | Te 62% | −0.34 | 0.05 | −0.92 | −0.40 |
| 12 | 1.27 | Te 54% | −0.34 | 0.05 | −0.92 | −0.40 |
| 13 | 1.33 | Te 42% | 0.46 | 0.53 | 0.26 | 0.42 |
| 14 | 1.36 | Te 62% | −1.41 | −1.78 | −1.49 | −1.56 |
| 15 | 1.41 | Te 57% | −0.91 | 0.80 | −1.32 | −0.47 |
| 16 | 1.45 | Te 53% | −0.24 | −0.20 | 0.11 | −0.11 |
| 17 | 1.51 | Te 62% | −0.35 | 1.16 | 1.06 | 0.62 |
| 18 | 1.59 | Te 52% | −1.56 | 0.43 | −1.33 | −0.82 |
| 19 | 1.61 | Te 65% | −0.33 | 0.16 | 0.69 | 0.18 |
| 20 | 1.65 | Te 57% | −0.49 | −0.23 | −0.43 | −0.38 |
| 21 | 1.68 | Te 55% | −1.10 | −1.33 | −1.77 | −1.40 |
| 22 | 1.70 | Te 61% | −0.42 | 0.33 | 0.21 | 0.04 |
| 23 | 1.73 | Te 52% | −0.26 | 0.09 | 0.10 | −0.02 |
| 24 | 1.80 | Te 52% | −0.56 | −0.06 | 0.17 | −0.15 |
| 25 | 1.83 | Te 58% | 0.20 | 0.44 | 1.19 | 0.61 |
| 26 | 1.87 | Te 37% | −0.37 | −0.53 | −0.85 | −0.59 |
| 27 | 1.91 | Te 55% | 0.18 | 0.03 | 0.49 | 0.23 |
| 28 | 1.94 | Te 45% | −0.72 | 0.30 | −0.24 | −0.22 |
| 29 | 1.98 | Te 43% | 0.03 | 0.23 | 0.41 | 0.22 |
| 30 | 2.01 | Te 41% | 0.01 | 0.13 | 0.16 | 0.10 |
| 31 | 2.06 | Te 34% | 0.85 | 0.49 | 0.26 | 0.53 |
| 32 | 2.09 | Ce 52% | 1.03 | 0.77 | 0.75 | 0.85 |
| 33 | 2.09 | Te 48% | 1.03 | 0.77 | 0.75 | 0.85 |
| 34 | 2.13 | Te 36% | 1.02 | 0.47 | 0.79 | 0.76 |
| 35 | 2.17 | Ce 36% | 1.09 | 0.93 | 1.14 | 1.05 |
| 36 | 2.22 | Te 65% | 0.54 | 0.85 | 0.24 | 0.54 |
| 37 | 2.29 | Te 46% | 0.79 | 1.09 | 0.46 | 0.78 |
| 38 | 2.38 | Te 40% | 0.38 | 1.62 | 0.80 | 0.93 |
| 39 | 2.39 | Te 58% | 0.21 | 2.14 | 1.35 | 1.23 |
| 40 | 2.51 | Te 57% | 0.49 | 1.66 | 1.06 | 1.07 |
| 41 | 2.54 | Te 52% | 0.26 | 1.11 | 0.87 | 0.75 |
| 42 | 2.70 | Te 59% | 0.86 | 1.36 | 0.81 | 1.01 |
| 43 | 2.73 | Te 51% | 0.65 | 2.02 | 0.88 | 1.19 |
| 44 | 2.84 | Te 66% | 0.47 | 1.65 | 0.47 | 0.86 |
| 45 | 2.90 | Te 47% | 0.42 | 1.65 | 0.43 | 0.83 |
| 46 | 2.93 | Te 60% | 0.47 | 1.40 | 1.02 | 0.96 |
| 47 | 3.05 | Te 43% | 0.65 | 1.59 | 0.87 | 1.03 |
| 48 | 3.07 | Ce 70% | 1.44 | 0.56 | 1.16 | 1.06 |
| 49 | 3.17 | Te 53% | 0.04 | 1.46 | 0.90 | 0.80 |
| 50 | 3.24 | Te 46% | 0.09 | 1.83 | 0.58 | 0.83 |
| 51 | 3.27 | Te 59% | 1.00 | 1.22 | 0.98 | 1.07 |
| 52 | 3.37 | Te 51% | 1.06 | 0.59 | 1.26 | 0.97 |
| 53 | 3.39 | Te 42% | 0.83 | 0.85 | 0.99 | 0.89 |
| 54 | 3.43 | Te 54% | 0.52 | 1.15 | 1.14 | 0.93 |
| 55 | 3.51 | Te 28% | 0.63 | 0.40 | 0.71 | 0.58 |
| 56 | 3.56 | F 39% | 0.65 | 0.35 | 1.01 | 0.67 |
| 57 | 3.57 | Te 44% | 0.65 | 0.82 | 1.21 | 0.89 |
| 58 | 3.64 | Te 68% | 1.05 | 1.14 | 1.59 | 1.26 |
| 59 | 3.69 | Te 56% | 1.41 | 1.38 | 1.29 | 1.36 |
| 60 | 3.72 | Ce 71% | 1.45 | 0.52 | 1.18 | 1.05 |
| 61 | 3.82 | Te 68% | 1.40 | 0.93 | 0.80 | 1.04 |
| 62 | 3.85 | Te 45% | 1.15 | 0.98 | 1.52 | 1.22 |
| 63 | 3.88 | Ce 50% | 1.28 | 0.44 | 1.21 | 0.98 |
| 64 | 3.89 | Ce 41% | 0.67 | 0.73 | 1.18 | 0.86 |
| 65 | 3.98 | Te 64% | 2.49 | 0.86 | 2.54 | 1.96 |
| 66 | 4.08 | F 59% | 1.42 | 0.58 | 1.79 | 1.26 |
| 67 | 4.12 | Te 65% | 1.70 | 0.81 | 1.75 | 1.42 |
| 68 | 4.13 | Te 42% | 0.93 | 0.70 | 0.98 | 0.87 |
| 69 | 4.25 | Te 41% | 0.83 | 1.00 | 1.54 | 1.13 |
| 70 | 4.27 | Te 38% | 1.40 | 0.93 | 1.06 | 1.13 |
| 71 | 4.29 | Te 44% | 0.15 | 1.64 | 1.95 | 1.24 |
| 72 | 4.37 | F 64% | 1.26 | 0.56 | 1.70 | 1.17 |
| 73 | 4.41 | F 45% | 1.52 | 0.55 | 1.13 | 1.06 |
| 74 | 4.49 | Te 44% | 0.99 | 0.97 | 1.22 | 1.06 |
| 75 | 4.52 | Zn 37% | 2.27 | 1.20 | 1.21 | 1.56 |
| 76 | 4.55 | Zn 42% | 1.29 | 0.88 | 1.51 | 1.23 |
| 77 | 4.59 | Zn 37% | 1.64 | 1.21 | 1.29 | 1.38 |
| 78 | 4.65 | Zn 45% | 2.14 | 1.43 | 1.27 | 1.61 |
| 79 | 4.70 | Te 37% | 1.10 | 0.68 | 1.56 | 1.11 |
| 80 | 4.73 | Te 28% | 1.00 | 0.54 | 1.42 | 0.99 |
| 81 | 4.81 | Te 45% | 0.80 | 0.66 | 1.17 | 0.88 |
| 82 | 4.82 | Ce 32% | 1.03 | 1.11 | 1.24 | 1.13 |
| 83 | 4.87 | Zn 45% | 0.79 | 1.08 | 1.77 | 1.21 |
| 84 | 4.98 | Zn 47% | 1.09 | 0.96 | 1.59 | 1.21 |
| 85 | 4.99 | Zn 51% | 0.93 | 1.15 | 1.42 | 1.17 |
| 86 | 5.04 | F 45% | 1.05 | 0.67 | 1.26 | 0.99 |
| 87 | 5.07 | Zn 47% | 0.90 | 1.25 | 1.59 | 1.25 |
| 88 | 5.10 | F 32% | 1.06 | 0.80 | 1.19 | 1.01 |
| 89 | 5.14 | Ce 37% | 0.89 | 1.15 | 1.43 | 1.16 |
| 90 | 5.20 | Zn 52% | 1.19 | 1.27 | 1.57 | 1.34 |
| 91 | 5.27 | Zn 51% | 1.10 | 0.87 | 1.50 | 1.16 |
| 92 | 5.36 | F 33% | 1.09 | 1.53 | 1.77 | 1.46 |
| 93 | 5.40 | Zn 56% | 1.29 | 1.49 | 1.87 | 1.55 |
| 94 | 5.44 | Zn 64% | 0.22 | 1.48 | 1.34 | 1.01 |
| 95 | 5.49 | Zn 55% | 1.16 | 1.69 | 1.79 | 1.55 |
| 96 | 5.50 | Zn 57% | 0.82 | 1.22 | 1.15 | 1.06 |
| 97 | 5.55 | Zn 62% | 0.70 | 1.13 | 1.27 | 1.03 |
| 98 | 5.58 | Zn 52% | 1.17 | 1.60 | 1.49 | 1.42 |
| 99 | 5.61 | Te 59% | 0.82 | 0.79 | 1.32 | 0.98 |
| 100 | 5.64 | F 40% | 1.77 | 0.97 | 1.45 | 1.40 |
| 101 | 5.66 | Zn 51% | 0.98 | 1.13 | 1.55 | 1.22 |
| 102 | 5.67 | Te 60% | 0.83 | 0.71 | 1.23 | 0.93 |
| 103 | 5.77 | Zn 51% | 0.90 | 1.07 | 1.43 | 1.13 |
| 104 | 5.78 | F 60% | 2.08 | 0.73 | 1.70 | 1.50 |
| 105 | 5.81 | Zn 52% | 1.13 | 1.08 | 1.48 | 1.23 |
| 106 | 5.87 | Zn 47% | 1.13 | 1.17 | 1.62 | 1.30 |
| 107 | 5.90 | Zn 50% | 1.65 | 1.14 | 1.87 | 1.55 |
| 108 | 5.93 | F 53% | 1.70 | 0.89 | 1.82 | 1.47 |
| 109 | 5.97 | F 68% | 2.26 | 0.88 | 1.53 | 1.55 |
| 110 | 6.02 | Zn 57% | 0.83 | 1.26 | 1.35 | 1.15 |
| 111 | 6.07 | Zn 54% | 0.89 | 1.57 | 1.56 | 1.34 |
| 112 | 6.14 | Zn 41% | 1.31 | 1.21 | 1.83 | 1.45 |
| 113 | 6.15 | Zn 54% | 1.07 | 1.29 | 1.33 | 1.23 |
| 114 | 6.17 | Zn 42% | 1.70 | 0.98 | 1.63 | 1.44 |
| 115 | 6.23 | F 55% | 2.16 | 1.04 | 1.79 | 1.66 |
| 116 | 6.26 | F 49% | 1.23 | 1.70 | 1.90 | 1.61 |
| 117 | 6.32 | F 48% | 2.13 | 0.63 | 0.91 | 1.23 |
| 118 | 6.37 | F 51% | 1.19 | 1.00 | 1.95 | 1.38 |
| 119 | 6.41 | F 56% | 2.23 | 0.47 | 0.39 | 1.03 |
| 120 | 6.47 | F 44% | 0.97 | 1.13 | 1.76 | 1.29 |
| 121 | 6.48 | F 64% | 2.87 | 0.28 | 0.22 | 1.12 |
| 122 | 6.57 | F 51% | 1.98 | 0.88 | 1.08 | 1.32 |
| 123 | 6.61 | F 72% | 1.30 | 1.33 | 2.29 | 1.64 |
| 124 | 6.69 | F 77% | 1.84 | 1.17 | 2.07 | 1.70 |
| 125 | 6.72 | F 83% | 3.06 | 0.64 | 0.90 | 1.53 |
| 126 | 6.80 | F 85% | 1.07 | 2.24 | 2.50 | 1.93 |
| 127 | 6.85 | F 87% | 1.34 | 1.86 | 2.65 | 1.95 |
| 128 | 6.93 | F 85% | 2.22 | 0.93 | 0.82 | 1.32 |
| 129 | 7.10 | F 85% | 1.88 | 1.00 | 2.19 | 1.69 |
| 130 | 7.20 | F 86% | 2.54 | 0.56 | 0.63 | 1.24 |
| 131 | 7.26 | F 80% | 1.69 | 0.88 | 1.64 | 1.40 |
| 132 | 7.31 | F 80% | 1.06 | 1.40 | 1.79 | 1.41 |
| 133 | 7.34 | F 66% | 1.74 | 0.53 | 1.47 | 1.25 |
| 134 | 7.47 | F 94% | 2.43 | 0.72 | 1.49 | 1.55 |
| 135 | 7.59 | F 91% | 2.15 | 0.78 | 1.66 | 1.53 |
| 136 | 7.65 | F 84% | 1.48 | 0.63 | 1.70 | 1.27 |
| 137 | 7.68 | F 89% | 1.26 | 0.84 | 1.67 | 1.26 |
| 138 | 7.78 | F 83% | 1.41 | 0.54 | 1.70 | 1.21 |
| 139 | 7.82 | F 89% | 1.33 | 0.75 | 1.98 | 1.35 |
| 140 | 7.90 | F 83% | 2.00 | 0.45 | 0.93 | 1.13 |
| 141 | 8.07 | F 90% | 1.09 | 0.93 | 1.92 | 1.32 |
| 142 | 8.13 | F 94% | 1.80 | 0.50 | 1.31 | 1.20 |
| 143 | 8.22 | F 89% | 1.84 | 0.70 | 1.22 | 1.25 |
| 144 | 8.26 | F 86% | 1.70 | 0.58 | 1.32 | 1.20 |
| 145 | 8.40 | F 84% | 1.81 | 0.25 | 0.49 | 0.85 |
| 146 | 8.54 | F 93% | 1.77 | 0.56 | 1.28 | 1.20 |
| 147 | 8.56 | F 93% | 2.27 | 0.59 | 1.23 | 1.36 |
| 148 | 8.72 | F 93% | 1.99 | 0.58 | 0.95 | 1.18 |
| 149 | 8.75 | F 94% | 1.71 | 0.51 | 1.17 | 1.13 |
| 150 | 8.82 | F 94% | 1.55 | 0.63 | 1.21 | 1.13 |
| 151 | 8.90 | F 93% | 1.50 | 0.52 | 1.07 | 1.03 |
| 152 | 8.91 | F 95% | 1.46 | 0.54 | 1.23 | 1.08 |
| 153 | 8.93 | F 92% | 1.70 | 0.57 | 1.22 | 1.16 |
| 154 | 8.97 | F 95% | 1.92 | 0.30 | 1.14 | 1.12 |
| 155 | 9.09 | F 92% | 1.14 | 0.62 | 1.23 | 1.00 |
| 156 | 9.18 | F 96% | 1.53 | 0.45 | 0.83 | 0.94 |
| 157 | 9.31 | F 96% | 1.30 | 0.82 | 0.97 | 1.03 |
| 158 | 9.44 | F 97% | 0.56 | 0.32 | 1.12 | 0.67 |
| 159 | 9.45 | F 94% | 0.67 | 0.65 | 1.06 | 0.80 |
| 160 | 9.49 | F 98% | 0.54 | 0.53 | 1.15 | 0.74 |
| 161 | 9.63 | F 95% | 0.64 | 0.32 | 0.94 | 0.64 |
| 162 | 9.68 | F 97% | 0.90 | 0.40 | 1.03 | 0.77 |
| 163 | 9.75 | F 95% | 1.07 | 0.69 | 0.86 | 0.87 |
| 164 | 9.78 | F 95% | 0.79 | 0.62 | 0.83 | 0.75 |
| 165 | 9.98 | F 97% | 0.71 | 0.48 | 0.93 | 0.71 |
| 166 | 10.03 | F 97% | 0.78 | 0.57 | 0.81 | 0.72 |
| 167 | 10.15 | F 95% | 0.78 | 0.66 | 0.89 | 0.78 |
| 168 | 10.39 | F 94% | 0.80 | 0.58 | 0.52 | 0.63 |
| 169 | 10.52 | F 95% | 0.75 | 0.54 | 0.78 | 0.69 |
| 170 | 10.68 | F 97% | 1.59 | 0.15 | 0.49 | 0.74 |
| 171 | 10.78 | F 93% | 0.92 | 0.34 | 0.83 | 0.70 |
| 172 | 10.89 | F 92% | 0.49 | 0.42 | 0.61 | 0.51 |
| 173 | 11.36 | F 96% | 0.33 | 0.56 | 0.75 | 0.55 |
| 174 | 11.82 | F 92% | 0.84 | 0.23 | 0.90 | 0.65 |
| 175 | 11.97 | F 91% | 0.96 | 0.29 | 0.86 | 0.70 |
| 176 | 12.39 | F 96% | 1.09 | 0.13 | 0.59 | 0.60 |
| 177 | 12.60 | F 97% | 1.06 | 0.16 | 0.72 | 0.65 |
| 178 | 12.79 | F 99% | 1.31 | 0.19 | 0.51 | 0.67 |
| 179 | 12.88 | F 99% | 1.38 | 0.21 | 0.42 | 0.67 |
| 180 | 13.00 | F 98% | 1.50 | 0.26 | 0.40 | 0.72 |

Over the whole mesh, with the branches numbered by frequency at each wave vector:

| Branch | Range (THz) | Mean γ | Its standard deviation | Heat capacity at 300 K (k) | Mostly |
| --- | --- | --- | --- | --- | --- |
| 1 | 0.17 to 0.86 | −2.39 | 1.78 | 0.999 | Te 58% |
| 2 | 0.22 to 0.98 | −1.30 | 1.28 | 0.999 | Te 62% |
| 3 | 0.39 to 1.06 | −1.71 | 1.46 | 0.998 | Te 58% |
| 4 | 0.71 to 1.14 | −1.36 | 1.29 | 0.998 | Te 53% |
| 5 | 0.80 to 1.20 | −1.10 | 1.09 | 0.998 | Te 55% |
| 6 | 0.94 to 1.25 | −0.91 | 0.92 | 0.997 | Te 55% |
| 7 | 1.03 to 1.28 | −0.99 | 0.91 | 0.997 | Te 55% |
| 8 | 1.08 to 1.33 | −1.00 | 0.62 | 0.997 | Te 57% |
| 9 | 1.14 to 1.36 | −0.76 | 0.49 | 0.997 | Te 58% |
| 10 | 1.19 to 1.38 | −0.63 | 0.46 | 0.996 | Te 57% |
| 11 | 1.23 to 1.41 | −0.65 | 0.62 | 0.996 | Te 56% |
| 12 | 1.26 to 1.43 | −0.55 | 0.57 | 0.996 | Te 55% |
| 13 | 1.34 to 1.48 | −0.41 | 0.51 | 0.996 | Te 55% |
| 14 | 1.37 to 1.51 | −0.24 | 0.34 | 0.995 | Te 55% |
| 15 | 1.42 to 1.54 | −0.18 | 0.39 | 0.995 | Te 55% |
| 16 | 1.46 to 1.58 | −0.12 | 0.39 | 0.995 | Te 55% |
| 17 | 1.51 to 1.60 | −0.14 | 0.34 | 0.995 | Te 55% |
| 18 | 1.54 to 1.64 | −0.26 | 0.33 | 0.995 | Te 54% |
| 19 | 1.58 to 1.65 | −0.27 | 0.33 | 0.994 | Te 53% |
| 20 | 1.60 to 1.68 | −0.17 | 0.29 | 0.994 | Te 53% |
| 21 | 1.63 to 1.72 | −0.06 | 0.31 | 0.994 | Te 53% |
| 22 | 1.66 to 1.74 | −0.07 | 0.28 | 0.994 | Te 53% |
| 23 | 1.70 to 1.77 | 0.01 | 0.19 | 0.994 | Te 53% |
| 24 | 1.73 to 1.80 | 0.01 | 0.20 | 0.993 | Te 49% |
| 25 | 1.78 to 1.86 | 0.07 | 0.24 | 0.993 | Te 49% |
| 26 | 1.81 to 1.89 | 0.15 | 0.22 | 0.993 | Te 49% |
| 27 | 1.84 to 1.92 | 0.17 | 0.20 | 0.992 | Te 48% |
| 28 | 1.87 to 1.95 | 0.19 | 0.19 | 0.992 | Te 48% |
| 29 | 1.91 to 1.97 | 0.21 | 0.20 | 0.992 | Te 47% |
| 30 | 1.94 to 2.02 | 0.32 | 0.21 | 0.992 | Te 47% |
| 31 | 1.98 to 2.06 | 0.33 | 0.24 | 0.991 | Te 46% |
| 32 | 2.00 to 2.15 | 0.59 | 0.37 | 0.991 | Te 49% |
| 33 | 2.05 to 2.20 | 0.72 | 0.49 | 0.991 | Te 50% |
| 34 | 2.08 to 2.32 | 0.96 | 0.46 | 0.990 | Te 51% |
| 35 | 2.14 to 2.39 | 0.97 | 0.29 | 0.989 | Te 52% |
| 36 | 2.19 to 2.42 | 1.07 | 0.36 | 0.989 | Te 49% |
| 37 | 2.23 to 2.53 | 0.98 | 0.31 | 0.988 | Te 44% |
| 38 | 2.29 to 2.56 | 1.19 | 0.27 | 0.988 | Te 47% |
| 39 | 2.35 to 2.61 | 1.04 | 0.15 | 0.987 | Te 46% |
| 40 | 2.42 to 2.69 | 0.97 | 0.11 | 0.986 | Te 42% |
| 41 | 2.51 to 2.76 | 0.96 | 0.13 | 0.985 | Te 41% |
| 42 | 2.62 to 2.83 | 1.00 | 0.11 | 0.984 | Te 43% |
| 43 | 2.71 to 2.92 | 0.97 | 0.12 | 0.984 | Te 42% |
| 44 | 2.80 to 2.96 | 0.90 | 0.10 | 0.983 | Te 41% |
| 45 | 2.85 to 3.00 | 0.93 | 0.11 | 0.982 | Te 37% |
| 46 | 2.92 to 3.05 | 0.87 | 0.11 | 0.981 | Te 39% |
| 47 | 2.99 to 3.11 | 0.84 | 0.14 | 0.980 | Te 43% |
| 48 | 3.07 to 3.16 | 0.89 | 0.14 | 0.980 | Te 44% |
| 49 | 3.11 to 3.21 | 0.91 | 0.13 | 0.979 | Te 44% |
| 50 | 3.17 to 3.27 | 0.95 | 0.16 | 0.978 | Te 44% |
| 51 | 3.19 to 3.32 | 0.94 | 0.11 | 0.978 | Te 44% |
| 52 | 3.26 to 3.37 | 1.05 | 0.16 | 0.977 | Te 43% |
| 53 | 3.29 to 3.45 | 1.00 | 0.14 | 0.976 | Te 38% |
| 54 | 3.34 to 3.50 | 0.99 | 0.13 | 0.975 | Te 39% |
| 55 | 3.39 to 3.53 | 0.94 | 0.15 | 0.975 | Te 39% |
| 56 | 3.46 to 3.57 | 0.95 | 0.13 | 0.974 | Te 39% |
| 57 | 3.52 to 3.61 | 0.97 | 0.14 | 0.973 | Te 42% |
| 58 | 3.57 to 3.66 | 0.97 | 0.20 | 0.973 | Te 45% |
| 59 | 3.61 to 3.72 | 1.03 | 0.15 | 0.972 | Te 47% |
| 60 | 3.65 to 3.75 | 1.12 | 0.10 | 0.971 | Te 50% |
| 61 | 3.71 to 3.81 | 1.09 | 0.12 | 0.970 | Te 47% |
| 62 | 3.77 to 3.86 | 1.12 | 0.10 | 0.970 | Te 53% |
| 63 | 3.81 to 3.96 | 1.25 | 0.20 | 0.968 | Te 48% |
| 64 | 3.87 to 4.01 | 1.35 | 0.26 | 0.967 | Te 49% |
| 65 | 3.93 to 4.07 | 1.35 | 0.25 | 0.966 | Te 45% |
| 66 | 3.98 to 4.11 | 1.25 | 0.22 | 0.965 | Te 41% |
| 67 | 4.06 to 4.15 | 1.34 | 0.44 | 0.965 | Te 48% |
| 68 | 4.13 to 4.20 | 1.14 | 0.14 | 0.964 | Te 41% |
| 69 | 4.18 to 4.25 | 1.13 | 0.13 | 0.963 | Te 39% |
| 70 | 4.22 to 4.30 | 1.13 | 0.09 | 0.962 | Te 36% |
| 71 | 4.26 to 4.38 | 1.12 | 0.08 | 0.961 | F 33% |
| 72 | 4.33 to 4.44 | 1.11 | 0.06 | 0.960 | Te 34% |
| 73 | 4.38 to 4.49 | 1.14 | 0.11 | 0.959 | Te 33% |
| 74 | 4.45 to 4.59 | 1.22 | 0.14 | 0.958 | F 35% |
| 75 | 4.49 to 4.63 | 1.64 | 0.24 | 0.957 | Zn 42% |
| 76 | 4.53 to 4.66 | 1.56 | 0.25 | 0.956 | Zn 42% |
| 77 | 4.58 to 4.69 | 1.63 | 0.23 | 0.955 | Zn 42% |
| 78 | 4.62 to 4.74 | 1.29 | 0.39 | 0.955 | Te 37% |
| 79 | 4.66 to 4.81 | 1.02 | 0.20 | 0.954 | Te 32% |
| 80 | 4.69 to 4.84 | 1.02 | 0.13 | 0.953 | Te 30% |
| 81 | 4.73 to 4.89 | 1.06 | 0.12 | 0.952 | F 33% |
| 82 | 4.81 to 4.93 | 0.97 | 0.13 | 0.951 | Te 40% |
| 83 | 4.87 to 4.97 | 1.15 | 0.10 | 0.950 | Zn 39% |
| 84 | 4.92 to 5.01 | 1.14 | 0.06 | 0.949 | Zn 40% |
| 85 | 4.96 to 5.05 | 1.19 | 0.07 | 0.948 | Zn 39% |
| 86 | 5.00 to 5.09 | 1.19 | 0.10 | 0.947 | Zn 38% |
| 87 | 5.04 to 5.12 | 1.26 | 0.13 | 0.947 | Zn 41% |
| 88 | 5.08 to 5.20 | 1.29 | 0.14 | 0.946 | Zn 33% |
| 89 | 5.12 to 5.24 | 1.24 | 0.09 | 0.944 | Zn 36% |
| 90 | 5.20 to 5.32 | 1.20 | 0.11 | 0.943 | Zn 40% |
| 91 | 5.24 to 5.38 | 1.17 | 0.08 | 0.942 | Zn 34% |
| 92 | 5.28 to 5.45 | 1.18 | 0.10 | 0.941 | Zn 32% |
| 93 | 5.32 to 5.46 | 1.46 | 0.21 | 0.940 | Zn 44% |
| 94 | 5.42 to 5.48 | 1.36 | 0.22 | 0.939 | Zn 50% |
| 95 | 5.48 to 5.51 | 1.33 | 0.11 | 0.938 | Zn 53% |
| 96 | 5.50 to 5.54 | 1.17 | 0.08 | 0.938 | Zn 52% |
| 97 | 5.53 to 5.58 | 1.18 | 0.06 | 0.937 | Zn 47% |
| 98 | 5.57 to 5.61 | 1.13 | 0.12 | 0.936 | Zn 43% |
| 99 | 5.59 to 5.65 | 1.04 | 0.08 | 0.935 | Te 41% |
| 100 | 5.63 to 5.67 | 1.03 | 0.13 | 0.935 | Te 42% |
| 101 | 5.65 to 5.70 | 1.04 | 0.12 | 0.934 | Te 43% |
| 102 | 5.67 to 5.73 | 1.11 | 0.13 | 0.934 | Te 39% |
| 103 | 5.70 to 5.77 | 1.12 | 0.12 | 0.933 | Zn 36% |
| 104 | 5.72 to 5.81 | 1.18 | 0.12 | 0.932 | Zn 45% |
| 105 | 5.76 to 5.86 | 1.22 | 0.11 | 0.931 | Zn 45% |
| 106 | 5.81 to 5.91 | 1.27 | 0.14 | 0.930 | Zn 42% |
| 107 | 5.85 to 5.93 | 1.31 | 0.16 | 0.929 | Zn 46% |
| 108 | 5.87 to 5.96 | 1.35 | 0.10 | 0.928 | Zn 45% |
| 109 | 5.92 to 6.01 | 1.36 | 0.13 | 0.927 | F 45% |
| 110 | 5.95 to 6.05 | 1.24 | 0.07 | 0.927 | Zn 46% |
| 111 | 5.98 to 6.11 | 1.34 | 0.11 | 0.925 | Zn 45% |
| 112 | 6.07 to 6.16 | 1.34 | 0.09 | 0.924 | Zn 46% |
| 113 | 6.10 to 6.18 | 1.28 | 0.08 | 0.923 | Zn 46% |
| 114 | 6.16 to 6.21 | 1.36 | 0.09 | 0.922 | Zn 47% |
| 115 | 6.20 to 6.24 | 1.57 | 0.08 | 0.921 | F 50% |
| 116 | 6.23 to 6.29 | 1.57 | 0.10 | 0.921 | F 51% |
| 117 | 6.28 to 6.34 | 1.63 | 0.22 | 0.919 | F 58% |
| 118 | 6.32 to 6.39 | 1.27 | 0.10 | 0.918 | F 40% |
| 119 | 6.38 to 6.46 | 1.17 | 0.13 | 0.916 | Zn 47% |
| 120 | 6.42 to 6.53 | 1.26 | 0.17 | 0.915 | F 50% |
| 121 | 6.48 to 6.59 | 1.45 | 0.21 | 0.913 | F 62% |
| 122 | 6.52 to 6.70 | 1.52 | 0.14 | 0.912 | F 69% |
| 123 | 6.61 to 6.75 | 1.74 | 0.05 | 0.910 | F 82% |
| 124 | 6.65 to 6.80 | 1.67 | 0.14 | 0.909 | F 81% |
| 125 | 6.72 to 6.86 | 1.77 | 0.17 | 0.907 | F 86% |
| 126 | 6.81 to 6.90 | 1.84 | 0.12 | 0.905 | F 88% |
| 127 | 6.86 to 6.96 | 1.75 | 0.09 | 0.904 | F 87% |
| 128 | 6.94 to 7.04 | 1.52 | 0.14 | 0.902 | F 83% |
| 129 | 7.08 to 7.15 | 1.46 | 0.10 | 0.899 | F 82% |
| 130 | 7.16 to 7.24 | 1.34 | 0.09 | 0.896 | F 80% |
| 131 | 7.24 to 7.32 | 1.25 | 0.11 | 0.894 | F 75% |
| 132 | 7.28 to 7.38 | 1.30 | 0.11 | 0.893 | F 74% |
| 133 | 7.34 to 7.49 | 1.23 | 0.11 | 0.891 | F 79% |
| 134 | 7.43 to 7.55 | 1.24 | 0.14 | 0.889 | F 84% |
| 135 | 7.50 to 7.67 | 1.24 | 0.19 | 0.886 | F 86% |
| 136 | 7.60 to 7.71 | 1.23 | 0.11 | 0.884 | F 86% |
| 137 | 7.66 to 7.76 | 1.29 | 0.06 | 0.882 | F 88% |
| 138 | 7.74 to 7.84 | 1.23 | 0.06 | 0.880 | F 87% |
| 139 | 7.78 to 7.93 | 1.26 | 0.05 | 0.879 | F 88% |
| 140 | 7.86 to 8.00 | 1.23 | 0.09 | 0.876 | F 88% |
| 141 | 7.91 to 8.08 | 1.21 | 0.08 | 0.874 | F 89% |
| 142 | 8.00 to 8.18 | 1.14 | 0.07 | 0.871 | F 90% |
| 143 | 8.05 to 8.27 | 1.12 | 0.11 | 0.869 | F 90% |
| 144 | 8.16 to 8.40 | 1.16 | 0.07 | 0.866 | F 90% |
| 145 | 8.19 to 8.50 | 1.09 | 0.07 | 0.864 | F 91% |
| 146 | 8.25 to 8.55 | 1.15 | 0.11 | 0.862 | F 92% |
| 147 | 8.33 to 8.59 | 1.11 | 0.12 | 0.861 | F 92% |
| 148 | 8.45 to 8.74 | 1.15 | 0.04 | 0.856 | F 93% |
| 149 | 8.60 to 8.77 | 1.08 | 0.04 | 0.854 | F 94% |
| 150 | 8.78 to 8.87 | 1.09 | 0.05 | 0.850 | F 93% |
| 151 | 8.81 to 8.97 | 1.09 | 0.06 | 0.847 | F 94% |
| 152 | 8.90 to 9.08 | 1.00 | 0.12 | 0.845 | F 95% |
| 153 | 8.93 to 9.12 | 0.92 | 0.12 | 0.842 | F 96% |
| 154 | 9.01 to 9.22 | 0.88 | 0.13 | 0.839 | F 96% |
| 155 | 9.09 to 9.32 | 0.87 | 0.06 | 0.836 | F 95% |
| 156 | 9.18 to 9.47 | 0.88 | 0.05 | 0.833 | F 96% |
| 157 | 9.32 to 9.53 | 0.77 | 0.08 | 0.830 | F 96% |
| 158 | 9.41 to 9.59 | 0.78 | 0.08 | 0.828 | F 97% |
| 159 | 9.45 to 9.65 | 0.79 | 0.07 | 0.826 | F 97% |
| 160 | 9.50 to 9.74 | 0.84 | 0.10 | 0.823 | F 96% |
| 161 | 9.60 to 9.96 | 0.78 | 0.06 | 0.819 | F 96% |
| 162 | 9.69 to 10.03 | 0.82 | 0.03 | 0.817 | F 96% |
| 163 | 9.73 to 10.13 | 0.84 | 0.03 | 0.814 | F 95% |
| 164 | 9.78 to 10.20 | 0.88 | 0.07 | 0.812 | F 95% |
| 165 | 9.96 to 10.28 | 0.83 | 0.06 | 0.807 | F 96% |
| 166 | 10.04 to 10.33 | 0.79 | 0.04 | 0.804 | F 95% |
| 167 | 10.15 to 10.39 | 0.78 | 0.09 | 0.801 | F 93% |
| 168 | 10.37 to 10.50 | 0.72 | 0.11 | 0.796 | F 94% |
| 169 | 10.51 to 10.58 | 0.72 | 0.11 | 0.793 | F 94% |
| 170 | 10.64 to 10.74 | 0.73 | 0.06 | 0.788 | F 93% |
| 171 | 10.75 to 10.81 | 0.71 | 0.06 | 0.785 | F 92% |
| 172 | 10.80 to 11.10 | 0.66 | 0.08 | 0.781 | F 91% |
| 173 | 11.32 to 11.99 | 0.65 | 0.07 | 0.755 | F 94% |
| 174 | 11.42 to 12.07 | 0.70 | 0.05 | 0.749 | F 92% |
| 175 | 11.98 to 12.17 | 0.67 | 0.03 | 0.739 | F 94% |
| 176 | 12.18 to 12.41 | 0.62 | 0.04 | 0.732 | F 94% |
| 177 | 12.28 to 12.62 | 0.66 | 0.01 | 0.726 | F 97% |
| 178 | 12.43 to 12.79 | 0.66 | 0.01 | 0.720 | F 97% |
| 179 | 12.72 to 12.96 | 0.70 | 0.01 | 0.712 | F 96% |
| 180 | 12.78 to 13.17 | 0.74 | 0.01 | 0.708 | F 96% |

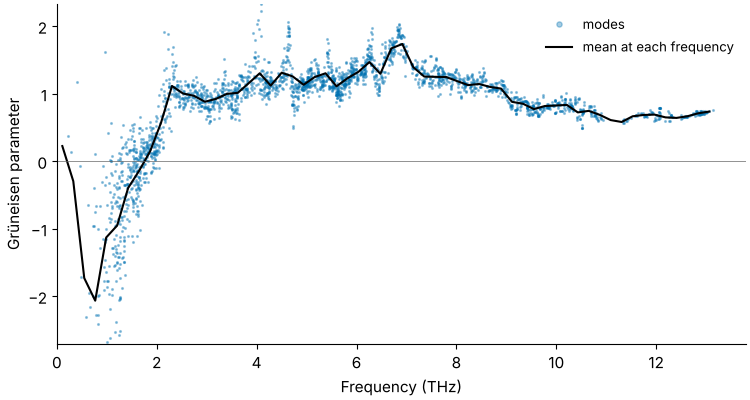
The volume Grüneisen parameters of 2,500 modes of S8 picked at random from the mesh, of which 17 lie outside the plot. A positive one softens as the crystal swells. Modes with a negative one hold 12.0% of the heat capacity at 300 K.

#### Expansion to first order

Warming at a fixed cell builds up a thermal pressure, positive in compression, whose slope with temperature is Σ c·γᵢ/V over the modes, where c is a mode's heat capacity. Letting the cell yield turns that into α = S·Σ c·γ/V. At 300 K, Cv = 2.7709 k per atom and V = 21.560 Å³ per atom, so Cv/V = 1.7744 MPa/K.

| Direction | γ, weighted by heat capacity | Thermal pressure's slope (MPa/K) | α (10⁻⁶/K) |
| --- | --- | --- | --- |
| xx | 0.863 | 1.531 | 8.48 |
| yy | 0.745 | 1.321 | 13.97 |
| zz | 0.880 | 1.561 | 7.30 |
| yz | −0.226 | −0.401 | −2.04 |
| xz | 0.111 | 0.197 | 8.16 |
| xy | −0.026 | −0.046 | 4.90 |

The first three add up to a volume coefficient of 29.7×10⁻⁶/K, and the shears are engineering strains. The tensor's principal values are 3.2, 11.6, 14.9×10⁻⁶/K. Zero-point motion alone swells the static cell by 0.49% in volume. The heat capacity at constant pressure adds T·V·α·C·α, which is 0.0211 k per atom at 300 K.

| T (K) | γ = αBV/Cv | α along a (10⁻⁶/K) | along b | along c | α volume | Volume over the static one (%) | Cp (J/(K mol of atoms)) |
| --- | --- | --- | --- | --- | --- | --- | --- |
| 30 | −0.011 | −1.55 | 3.78 | −0.43 | −0.08 | 0.486 | 3.863 |
| 40 | 0.204 | −1.22 | 5.36 | −0.01 | 2.14 | 0.487 | 5.715 |
| 50 | 0.351 | −0.61 | 6.77 | 0.68 | 4.85 | 0.491 | 7.533 |
| 75 | 0.544 | 1.37 | 9.45 | 2.77 | 11.62 | 0.512 | 11.648 |
| 100 | 0.623 | 3.22 | 11.10 | 4.59 | 16.97 | 0.548 | 14.874 |
| 125 | 0.659 | 4.68 | 12.09 | 5.95 | 20.80 | 0.595 | 17.253 |
| 150 | 0.677 | 5.77 | 12.72 | 6.91 | 23.51 | 0.651 | 18.981 |
| 200 | 0.693 | 7.18 | 13.40 | 8.11 | 26.83 | 0.777 | 21.183 |
| 250 | 0.700 | 7.99 | 13.74 | 8.77 | 28.66 | 0.917 | 22.440 |
| 300 | 0.704 | 8.48 | 13.93 | 9.16 | 29.74 | 1.063 | 23.214 |
| 350 | 0.706 | 8.79 | 14.04 | 9.41 | 30.44 | 1.213 | 23.724 |
| 400 | 0.707 | 9.01 | 14.12 | 9.58 | 30.90 | 1.367 | 24.080 |
| 450 | 0.707 | 9.16 | 14.17 | 9.70 | 31.23 | 1.522 | 24.342 |
| 500 | 0.708 | 9.27 | 14.21 | 9.78 | 31.46 | 1.679 | 24.543 |
| 600 | 0.709 | 9.41 | 14.26 | 9.89 | 31.78 | 1.995 | 24.834 |
| 700 | 0.709 | 9.50 | 14.29 | 9.96 | 31.97 | 2.314 | 25.039 |
| 800 | 0.709 | 9.56 | 14.31 | 10.01 | 32.09 | 2.634 | 25.199 |
| 900 | 0.710 | 9.60 | 14.32 | 10.04 | 32.18 | 2.956 | 25.331 |
| 1000 | 0.710 | 9.63 | 14.33 | 10.06 | 32.24 | 3.278 | 25.445 |

Under 30 K the mesh is too coarse for the few modes that count.

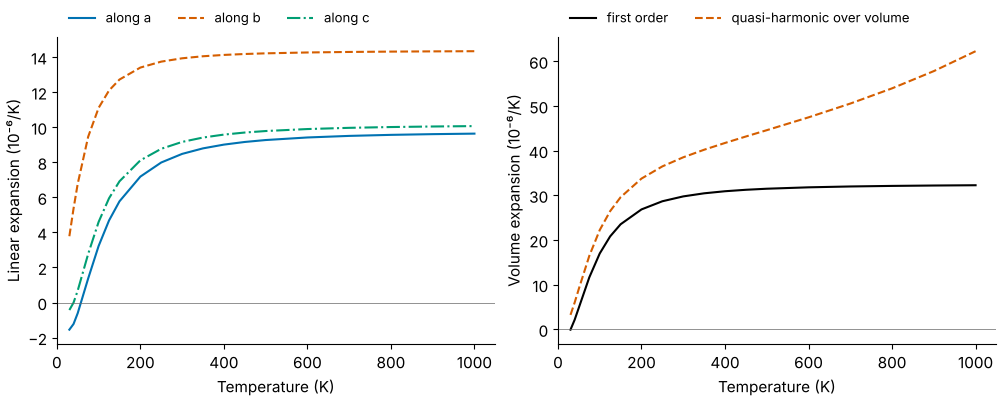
The coefficients of thermal expansion of S8, along the conventional cell's axes to first order (left) and of its volume (right). The quasi-harmonic curve ends where its least free energy leaves the volumes in the fit, or at 1,000 K.

#### The quasi-harmonic approximation over volume

At each of these volumes the cell's shape and the atoms were relaxed in the static potential, and the phonons were calculated again. Energies are in meV per atom, the static one being measured from the static minimum.

| Change (%) | Volume (Å³/atom) | Static energy | Static pressure (GPa) | Lowest mode (THz) | Mean (THz) | Phonons' free energy at 0 K | 300 K | 600 K | 900 K | In the fit |
| --- | --- | --- | --- | --- | --- | --- | --- | --- | --- | --- |
| −3.5 | 20.805 | 3.73 | 1.638 | 0.16 | 5.641 | 34.99 | −19.84 | −152.26 | −324.16 | yes |
| −2.0 | 21.129 | 1.18 | 0.898 | 0.17 | 5.571 | 34.56 | −20.81 | −154.07 | −326.84 | yes |
| −1.0 | 21.344 | 0.29 | 0.435 | 0.16 | 5.524 | 34.27 | −21.50 | −155.39 | −328.79 | yes |
| 0.0 | 21.560 | 0.00 | 0.000 | 0.16 | 5.477 | 33.98 | −22.23 | −156.75 | −330.82 | yes |
| 1.0 | 21.775 | 0.28 | −0.414 | 0.16 | 5.433 | 33.71 | −22.76 | −157.76 | −332.30 | yes |
| 2.0 | 21.991 | 1.11 | −0.812 | 0.16 | 5.388 | 33.42 | −23.46 | −159.07 | −334.25 | yes |
| 3.5 | 22.314 | 3.31 | −1.365 | 0.16 | 5.320 | 33.00 | −24.56 | −161.18 | −337.38 | yes |
| 5.0 | 22.638 | 6.58 | −1.866 | 0.16 | 5.252 | 32.58 | −25.70 | −163.35 | −340.61 | yes |
| 7.0 | 23.069 | 12.41 | −2.446 | 0.15 | 5.164 | 32.04 | −27.34 | −166.52 | −345.33 | yes |
| 9.5 | 23.608 | 17.72 | −1.944 | 0.10 | 5.218 | 32.37 | −27.90 | −167.76 | −347.22 | no |

Modes that are imaginary or under 0.1 THz are left out of the sums, and take their entropy with them. So the fit uses the longest run of volumes round the static one in which a real lowest mode keeps a third of its frequency, the share that is left out changes by under 0.05%, the cell relaxed, and the results lie on smooth curves.

The static energy is fitted by a third-order Birch–Murnaghan curve, which gives the calculated pressures within 0.03 GPa, and the phonons' free energy by a parabola, which misses it at 300 K by at most 0.108 meV per atom. Their sum F is least at the equilibrium volume. There B = V·∂²F/∂V², α = (∂s/∂V)/B with s the entropy, and Cp = Cv + T·V·B·α².

| T (K) | Volume (Å³/atom) | B (GPa) | α volume (10⁻⁶/K) | The same to first order | Cp (J/(K mol of atoms)) |
| --- | --- | --- | --- | --- | --- |
| 0 | 21.6654 | 41.8 | 0.0 | 0.0 | 0.000 |
| 50 | 21.6688 | 41.7 | 9.1 | 4.8 | 7.568 |
| 75 | 21.6756 | 41.4 | 16.4 | 11.6 | 11.704 |
| 100 | 21.6863 | 41.2 | 22.2 | 17.0 | 14.938 |
| 125 | 21.6993 | 40.9 | 26.5 | 20.8 | 17.320 |
| 150 | 21.7146 | 40.6 | 29.6 | 23.5 | 19.049 |
| 200 | 21.7491 | 40.0 | 33.7 | 26.8 | 21.253 |
| 250 | 21.7876 | 39.4 | 36.5 | 28.7 | 22.516 |
| 300 | 21.8284 | 38.8 | 38.5 | 29.7 | 23.299 |
| 350 | 21.8714 | 38.1 | 40.2 | 30.4 | 23.824 |
| 400 | 21.9161 | 37.4 | 41.7 | 30.9 | 24.199 |
| 450 | 21.9631 | 36.8 | 43.2 | 31.2 | 24.484 |
| 500 | 22.0112 | 36.1 | 44.6 | 31.5 | 24.713 |
| 600 | 22.1125 | 34.7 | 47.4 | 31.8 | 25.076 |
| 700 | 22.2211 | 33.2 | 50.5 | 32.0 | 25.378 |
| 800 | 22.3372 | 31.8 | 53.9 | 32.1 | 25.662 |
| 900 | 22.4622 | 30.2 | 57.8 | 32.2 | 25.956 |
| 1000 | 22.5975 | 28.6 | 62.2 | 32.2 | 26.279 |

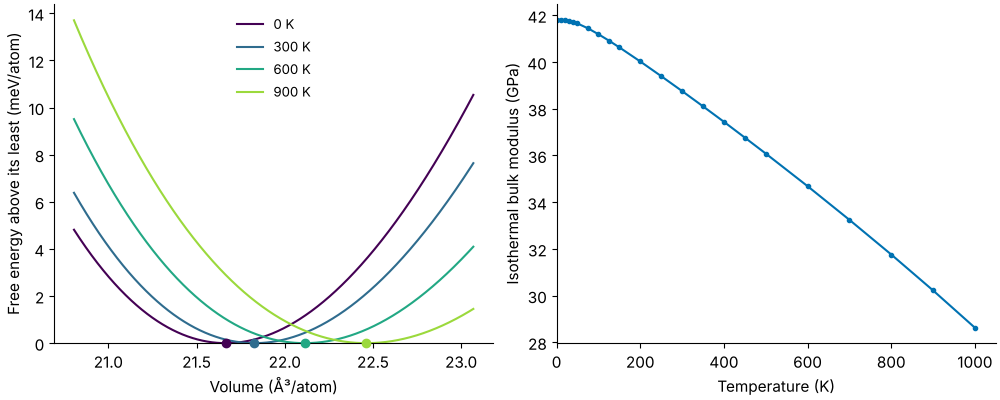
The fitted quasi-harmonic free energy of S8 against volume, each curve measured from its own lowest value, with a dot on each minimum that lies inside the range (left). The bulk modulus is the curvature at the minimum (right).

#### Error bars

The first-order calculation was repeated with a supercell of 900 atoms, a mesh of 6×4×4 and strains of ±1.0%. Its lowest mode is 0.24 THz. At 300 K the two runs give the following.

| Run | α along a (10⁻⁶/K) | along b | along c | α volume | γ = αBV/Cv | Static B (GPa) | Cp (J/(K mol of atoms)) | Entropy (J/(K mol of atoms)) |
| --- | --- | --- | --- | --- | --- | --- | --- | --- |
| Main | 8.48 | 13.93 | 9.16 | 29.74 | 0.70 | 41.97 | 23.21 | 34.12 |
| Repeated | 9.90 | 9.89 | 11.04 | 29.85 | 0.71 | 42.31 | 23.22 | 34.12 |

The fit over volume was repeated without an outer volume.

| Fit | B (GPa) | α volume (10⁻⁶/K) |
| --- | --- | --- |
| All volumes | 38.76 | 38.50 |
| Without the smallest | 38.56 | 38.03 |
| Without the largest | 39.39 | 37.43 |

| Value | Source | Arithmetic | Change |
| --- | --- | --- | --- |
| Volume expansion, first order (10⁻⁶/K) | supercell, mesh and strain | 29.85 − 29.74 | 0.11 |
| Volume expansion, first order (10⁻⁶/K) | the two theories | 38.50 − 29.74 | 8.76 |
| Volume expansion, quasi-harmonic over volume (10⁻⁶/K) | the two theories | 29.74 − 38.50 | −8.76 |
| Volume expansion, quasi-harmonic over volume (10⁻⁶/K) | the fit's range | 37.43 − 38.50 | −1.07 |
| Grüneisen parameter, αBV/Cv | supercell, mesh and strain | 0.71 − 0.70 | 0.01 |
| Grüneisen parameter, αBV/Cv | the two theories | 8.76 × 0.0237, which is BV/Cv in 10⁶ K | 0.21 |
| Cp (J/(K mol of atoms)) | supercell, mesh and strain | 23.22 − 23.21 | 0.01 |
| Cp (J/(K mol of atoms)) | the expansion's bar | 2 × 8.76/29.74 × 0.18, which is Cp − Cv | 0.11 |
| Vibrational entropy (J/(K mol of atoms)) | supercell, mesh and strain | 34.12 − 34.12 | 0.00 |
| Static bulk modulus (GPa) | supercell, mesh and strain | 42.31 − 41.97 | 0.34 |
| Bulk modulus, quasi-harmonic over volume (GPa) | the fit's range | 39.39 − 38.76 | 0.63 |

A value's bar is the root of the sum of the squares of its changes, and at least one in the last place that is printed.

### The polymorph's values

| At 300 K | Value | Error bar | The bar covers |
| --- | --- | --- | --- |
| Volume expansion, first order (10⁻⁶/K) | 29.7 | ±8.8 | supercell, mesh and strain; the two theories |
| Volume expansion, quasi-harmonic over volume (10⁻⁶/K) | 38.5 | ±8.8 | the two theories; the fit's range |
| Grüneisen parameter, αBV/Cv | 0.70 | ±0.21 | supercell, mesh and strain; the two theories |
| Cp (J/(K mol of atoms)) | 23.21 | ±0.11 | supercell, mesh and strain; the expansion's bar |
| Vibrational entropy (J/(K mol of atoms)) | 34.12 | ±0.01 | supercell, mesh and strain |
| Static bulk modulus (GPa) | 42.0 | ±0.3 | supercell, mesh and strain |
| Bulk modulus, quasi-harmonic over volume (GPa) | 38.8 | ±0.6 | the fit's range |
| Cp (J/(g K)) | 0.316 | ±0.002 | supercell, mesh and strain; the expansion's bar |
| Debye temperature of the hot limit, from the mean square frequency (K) | 389 | not calculated | nothing |

The linear expansion of S8 at 300 K, to first order and in 10⁻⁶/K, is:

| Run | Along a | Along b | Along c | Least principal value | Middle | Greatest |
| --- | --- | --- | --- | --- | --- | --- |
| Main | 8.5 | 13.9 | 9.2 | 3.2 | 11.6 | 14.9 |
| Repeated with other settings | 9.9 | 9.9 | 11.0 | 7.4 | 10.6 | 11.8 |

As a test, six supercells were drawn from the harmonic phonons' own distribution of displacements, with zero-point motion. This is the rms force that the harmonic constants miss in them, as a share of the whole, at the first of 100, 300 and 600 K where it passes 40%. The test's supercell is smaller than the phonons', and has harmonic constants of its own. A large share need not shift an element's mean frequency much.

| T (K) | All atoms of S8 | F | Zn | Te | Ce |
| --- | --- | --- | --- | --- | --- |
| 600 | 39% | 39% | 47% | 35% | 36% |

No bar covers anharmonicity beyond the quasi-harmonic level or the functional's error. The potential has no spins, so magnetic order, its heat capacity and its coupling to the lattice are left out. For Zn in S8 47% of the rms force isn't harmonic at 600 K, so that element's motion is rough from there. No separate long-range electric term is added to the phonons, so the splitting of longitudinal from transverse optical modes is missing at Γ and rough near it. Values above room temperature assume that the phase survives.

The route over volume fits a parabola to the phonons' free energy and entropy. On the same volumes, other polynomials give:

| T (K) | Fit | Volume expansion (10⁻⁶/K) | Bulk modulus (GPa) |
| --- | --- | --- | --- |
| 900 | Parabola, as above | 57.8 | 30.2 |
| 900 | Cubic | 66.7 | 26.1 |
| 900 | Quartic | 67.2 | 26.3 |

So these quasi-harmonic values hang on the fit's order, which no bar covers. The higher orders also follow the noise more, so they don't replace the parabola's.



## Inelastic neutron scattering of polymorph S8

The phonons here are calculated in the learned interatomic potential that was used for the structure search.

A neutron that creates a phonon loses that phonon's energy, so the scattering at each momentum transfer Q maps the spectrum. For one mode of angular frequency ω and eigenvector e, the strength is |Σ b·exp(−Q·U·Q/2)·(Q·e)/√m|²·(n + 1)·ħ/(2ω). Σ runs over the primitive cell's N atoms, b is the natural element's coherent scattering length in pymatgen's table, U the atom's mean square displacement, m its mass and n the mode's occupation. The dynamical matrix is taken at Q with the atoms' positions in its phases, so e already holds the phase factor through which the atoms interfere. S(Q, E) is the sum of the strengths in an energy bin, averaged over the directions of Q, and divided by N and by the bin's width. Modes under 0.1 THz are left out.

### Polymorph S8

The phonons are the learned potential's, from a supercell of 1860 atoms. In each of 40 shells of Q, 0.25 1/Å thick, 100 vectors were drawn at random. The table gives S(Q, E) in thousandths of fm² per meV and atom, averaged over ranges of Q in 1/Å. Empty rows are skipped. Below the optical modes the scattering comes from few of the vectors, and is the least sure. Warming fills the low modes, but its thermal factor also weakens every one-phonon line, so the warm spectrum can lie under the cold one at high energies.

| Energy (meV) | 20 K, Q 0 to 2 | 20 K, Q 2 to 4 | 20 K, Q 4 to 6 | 20 K, Q 6 to 8 | 20 K, Q 8 to 10 | 300 K, Q 2 to 10 |
| --- | --- | --- | --- | --- | --- | --- |
| 0.0 to 1.4 | 1.1 | 2.8 | 32.9 | 15.6 | 44.6 | 173.5 |
| 1.4 to 2.8 | 1.3 | 17.0 | 39.9 | 58.9 | 104.4 | 257.5 |
| 2.8 to 4.3 | 2.0 | 29.5 | 77.4 | 133.2 | 202.9 | 384.2 |
| 4.3 to 5.7 | 2.6 | 40.5 | 106.1 | 188.2 | 279.7 | 427.0 |
| 5.7 to 7.1 | 2.8 | 48.8 | 123.7 | 222.9 | 330.8 | 418.4 |
| 7.1 to 8.5 | 1.9 | 37.4 | 89.5 | 158.2 | 248.4 | 268.3 |
| 8.5 to 9.9 | 1.4 | 19.5 | 47.6 | 83.3 | 125.3 | 124.8 |
| 9.9 to 11.3 | 1.0 | 13.4 | 32.0 | 54.9 | 91.0 | 78.6 |
| 11.3 to 12.8 | 1.1 | 14.6 | 35.0 | 62.0 | 95.7 | 77.2 |
| 12.8 to 14.2 | 1.4 | 15.8 | 37.8 | 66.5 | 107.2 | 77.6 |
| 14.2 to 15.6 | 1.7 | 17.6 | 43.3 | 74.1 | 114.1 | 78.8 |
| 15.6 to 17.0 | 1.5 | 13.0 | 34.0 | 57.1 | 90.8 | 57.6 |
| 17.0 to 18.4 | 2.0 | 17.3 | 44.9 | 78.1 | 114.6 | 71.1 |
| 18.4 to 19.8 | 2.6 | 19.1 | 47.9 | 82.6 | 124.9 | 71.7 |
| 19.8 to 21.3 | 2.4 | 18.1 | 43.7 | 76.6 | 115.6 | 63.0 |
| 21.3 to 22.7 | 2.1 | 15.4 | 37.2 | 66.3 | 96.5 | 53.2 |
| 22.7 to 24.1 | 2.8 | 19.4 | 48.7 | 91.9 | 133.8 | 68.2 |
| 24.1 to 25.5 | 2.2 | 17.4 | 45.1 | 83.6 | 119.2 | 61.2 |
| 25.5 to 26.9 | 1.9 | 19.2 | 48.5 | 87.2 | 122.4 | 65.8 |
| 26.9 to 28.3 | 1.8 | 20.2 | 49.5 | 88.0 | 125.5 | 67.4 |
| 28.3 to 29.8 | 1.2 | 15.1 | 38.6 | 69.3 | 100.4 | 52.0 |
| 29.8 to 31.2 | 1.3 | 15.1 | 40.6 | 70.2 | 101.3 | 51.6 |
| 31.2 to 32.6 | 1.9 | 16.0 | 42.8 | 76.2 | 110.0 | 54.2 |
| 32.6 to 34.0 | 1.8 | 14.9 | 36.4 | 64.4 | 93.1 | 45.7 |
| 34.0 to 35.4 | 1.8 | 14.0 | 35.2 | 62.6 | 86.7 | 42.9 |
| 35.4 to 36.8 | 1.6 | 10.3 | 27.5 | 47.1 | 70.0 | 33.1 |
| 36.8 to 38.3 | 2.3 | 12.0 | 33.0 | 57.6 | 82.3 | 38.9 |
| 38.3 to 39.7 | 2.6 | 11.9 | 32.4 | 58.1 | 84.8 | 38.8 |
| 39.7 to 41.1 | 2.6 | 10.7 | 29.4 | 51.6 | 78.0 | 34.7 |
| 41.1 to 42.5 | 2.2 | 8.5 | 22.7 | 41.5 | 62.5 | 27.3 |
| 42.5 to 43.9 | 2.2 | 7.7 | 20.9 | 38.9 | 52.6 | 24.0 |
| 43.9 to 45.3 | 1.9 | 7.0 | 19.3 | 33.3 | 47.7 | 20.6 |
| 45.3 to 46.8 | 0.1 | 0.2 | 0.8 | 1.2 | 1.7 | 0.7 |
| 46.8 to 48.2 | 0.5 | 1.7 | 4.9 | 7.4 | 12.8 | 4.9 |
| 48.2 to 49.6 | 0.5 | 2.2 | 6.7 | 12.1 | 16.4 | 7.1 |
| 49.6 to 51.0 | 1.1 | 4.7 | 11.2 | 22.2 | 33.9 | 13.6 |
| 51.0 to 52.4 | 1.0 | 4.3 | 8.8 | 17.7 | 26.4 | 10.8 |
| 52.4 to 53.8 | 1.3 | 4.8 | 12.2 | 23.5 | 34.1 | 14.1 |
| 53.8 to 55.3 | 0.1 | 0.5 | 0.8 | 2.0 | 2.8 | 1.2 |

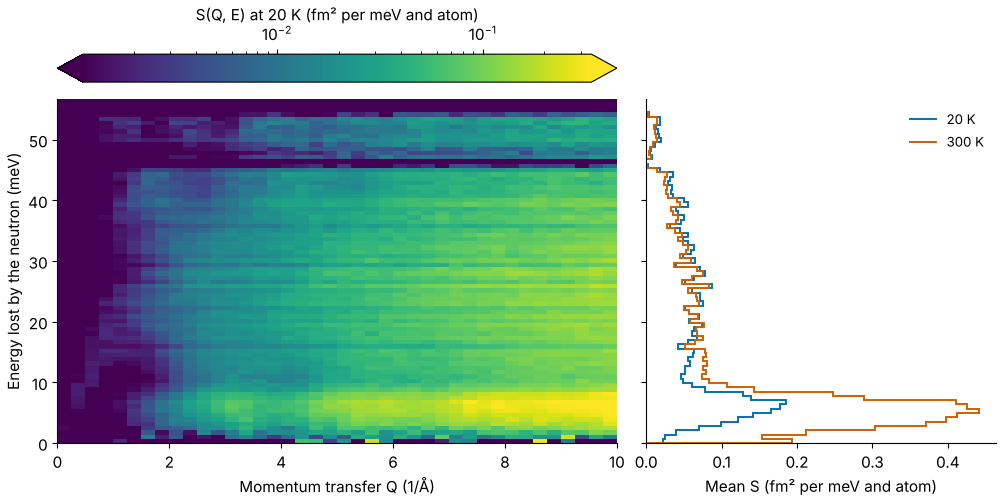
The coherent one-phonon scattering by a powder of S8 at 20 K (left, on a logarithmic scale), and its mean over Q from 2 to 10 1/Å at two temperatures (right). The speckle comes from sampling 100 vectors in each shell of Q.

These are the peaks of the mean spectrum at 20 K. A peak is a bin, 0.71 meV wide, that stands over three combined standard errors above the dip between it and any higher one. The search starts after the first bin that lies wholly above 0.1 THz, and at most the ten highest are listed.

| Energy (meV) | THz | S (fm² per meV and atom) | Standard error of S over ten batches of directions |
| --- | --- | --- | --- |
| 6.7 | 1.63 | 0.1860 | ±0.0019 |
| 15.2 | 3.68 | 0.0628 | ±0.0006 |
| 17.4 | 4.20 | 0.0667 | ±0.0010 |
| 19.5 | 4.71 | 0.0744 | ±0.0012 |
| 20.9 | 5.05 | 0.0697 | ±0.0010 |
| 23.0 | 5.57 | 0.0755 | ±0.0009 |
| 25.9 | 6.25 | 0.0878 | ±0.0013 |
| 28.0 | 6.77 | 0.0786 | ±0.0016 |
| 30.1 | 7.28 | 0.0645 | ±0.0008 |
| 32.2 | 7.79 | 0.0628 | ±0.0010 |

### Limits

As a test, six supercells were drawn from the harmonic phonons' own distribution of displacements, with zero-point motion. This is the rms force that the harmonic constants miss in them, as a share of the whole, at the first of 100, 300 and 600 K where it passes 40%. The test's supercell is smaller than the phonons', and has harmonic constants of its own. A large share need not shift an element's mean frequency much.

| T (K) | All atoms of S8 | F | Zn | Te | Ce |
| --- | --- | --- | --- | --- | --- |
| 600 | 39% | 39% | 47% | 35% | 36% |

The bars cover the sampling alone. Incoherent scattering, absorption, scattering by several phonons and the modes' widths are left out, as is which Q and E an instrument can reach. For Zn in S8 47% of the rms force isn't harmonic at 600 K, so that element's motion is rough from there. No separate long-range electric term is added to the phonons, so the splitting of longitudinal from transverse optical modes is missing at Γ and rough near it. The potential has no spins, and magnetic scattering is left out.

## Powder patterns and thermal motion of polymorph S8

DFT here is VASP in r²SCAN+rVV10.

The phonons here are calculated in the learned interatomic potential that was used for the structure search.

A powder pattern is how a laboratory would recognise the phase. The lines' places follow from the cell by Bragg's law, λ = 2d sin θ, and their strengths from the structure factor F = Σ f·exp(−2π² g·U·g)·exp(2πi g·r), summed over the atoms. Here g is the reciprocal vector of length 1/d, r an atom's place, U its tensor of mean square displacements, and f its scattering strength. For X-rays f starts at the atomic number and falls with sin θ/λ, and for neutrons it's a fixed length, which doesn't grow with the atomic number. Both come from standard tables for neutral, natural atoms. The wavelength is set to λ = 1.5406 Å (copper Kα₁) throughout.

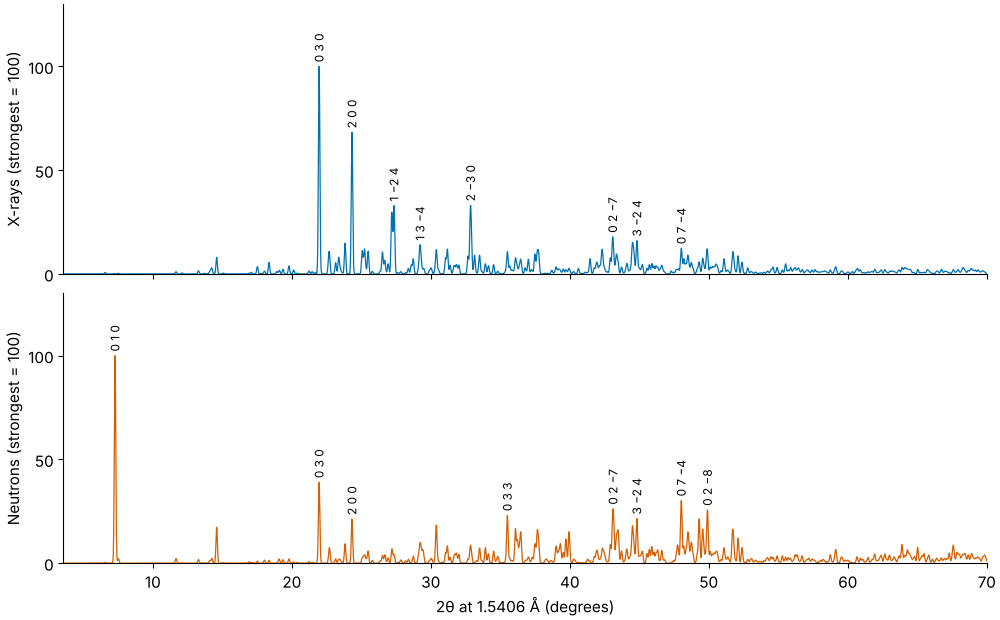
The calculated powder pattern of S8, for X-rays (top) and neutrons (bottom). Lines are given a full width of 0.12°, and some strong peaks are labelled, in the conventional cell of S8, by the reflection that adds the most at their top.

### Polymorph S8

DFT's static cell, in P1, has a = 7.288, b = 13.270 and c = 14.725 Å, with α = 114.4°, β = 90.5° and γ = 90.3°. The thermal strain comes from the learned potential's phonons in twelve strained cells. To first order it is the elastic compliance times Σ E·γ/V, where E is a mode's energy with its zero-point part, γ its Grüneisen tensor and V the volume. At 300 K that gives 0.33%, 0.44% and 0.34% along a, b and c. The cell then has a = 7.312, b = 13.329 and c = 14.774 Å, with α = 114.5°, β = 90.4° and γ = 90.2°, which is 1.1% larger in volume. The fractional coordinates are left as DFT's.

#### Thermal motion

An atom of mass m has U = Σ E·e·e*/(m·ω²), averaged over the mesh's wave vectors and summed over the branches, where E is a mode's energy with its zero-point part and e the atom's part of its eigenvector. These come from the learned potential's harmonic phonons, on a mesh of 10×6×6. A finite mesh misses a little of the longest waves' motion. At 300 K the distinct sites have the following, in Å², with B = 8π²U for the mean.

| Element and Wyckoff letter | x | y | z | Least U | Middle | Greatest | Mean U | B |
| --- | --- | --- | --- | --- | --- | --- | --- | --- |
| F a | 0.1453 | 0.5548 | 0.3871 | 0.0081 | 0.0101 | 0.0163 | 0.0115 | 0.91 |
| F a | 0.9607 | 0.4248 | 0.8446 | 0.0116 | 0.0131 | 0.0184 | 0.0144 | 1.13 |
| F a | 0.6565 | 0.4389 | 0.4866 | 0.0090 | 0.0101 | 0.0156 | 0.0116 | 0.91 |
| F a | 0.6437 | 0.4666 | 0.9758 | 0.0083 | 0.0098 | 0.0183 | 0.0121 | 0.96 |
| F a | 0.2734 | 0.4636 | 0.9772 | 0.0085 | 0.0110 | 0.0172 | 0.0122 | 0.97 |
| F a | 0.2778 | 0.4891 | 0.7489 | 0.0086 | 0.0125 | 0.0156 | 0.0123 | 0.97 |
| F a | 0.1464 | 0.5660 | 0.1610 | 0.0082 | 0.0097 | 0.0174 | 0.0118 | 0.93 |
| F a | 0.6472 | 0.4826 | 0.7517 | 0.0082 | 0.0107 | 0.0162 | 0.0117 | 0.92 |
| F a | 0.7828 | 0.5958 | 0.6550 | 0.0084 | 0.0093 | 0.0163 | 0.0113 | 0.90 |
| F a | 0.4613 | 0.6765 | 0.8044 | 0.0109 | 0.0132 | 0.0184 | 0.0142 | 1.12 |
| F a | 0.2747 | 0.4131 | 0.2127 | 0.0093 | 0.0112 | 0.0150 | 0.0118 | 0.93 |
| F a | 0.1528 | 0.5952 | 0.6526 | 0.0083 | 0.0093 | 0.0163 | 0.0113 | 0.89 |
| F a | 0.7750 | 0.6232 | 0.9273 | 0.0096 | 0.0107 | 0.0154 | 0.0119 | 0.94 |
| F a | 0.2742 | 0.4379 | 0.4841 | 0.0091 | 0.0107 | 0.0163 | 0.0120 | 0.95 |
| F a | 0.4480 | 0.6612 | 0.0778 | 0.0119 | 0.0139 | 0.0184 | 0.0147 | 1.16 |
| F a | 0.9714 | 0.3940 | 0.6089 | 0.0117 | 0.0132 | 0.0173 | 0.0141 | 1.11 |
| F a | 0.9600 | 0.3615 | 0.3360 | 0.0106 | 0.0126 | 0.0178 | 0.0137 | 1.08 |
| F a | 0.6492 | 0.4158 | 0.2124 | 0.0087 | 0.0102 | 0.0160 | 0.0116 | 0.92 |
| F a | 0.4740 | 0.6285 | 0.5351 | 0.0110 | 0.0138 | 0.0240 | 0.0163 | 1.28 |
| F a | 0.7830 | 0.5502 | 0.3891 | 0.0083 | 0.0109 | 0.0149 | 0.0114 | 0.90 |
| F a | 0.7796 | 0.5708 | 0.1613 | 0.0085 | 0.0108 | 0.0161 | 0.0118 | 0.93 |
| F a | 0.4643 | 0.6115 | 0.2913 | 0.0111 | 0.0129 | 0.0203 | 0.0148 | 1.17 |
| F a | 0.1505 | 0.6205 | 0.9272 | 0.0088 | 0.0098 | 0.0154 | 0.0113 | 0.89 |
| F a | 0.9388 | 0.3717 | 0.0576 | 0.0117 | 0.0127 | 0.0179 | 0.0141 | 1.11 |
| Zn a | 0.3606 | 0.8365 | 0.8547 | 0.0131 | 0.0142 | 0.0167 | 0.0147 | 1.16 |
| Zn a | 0.3485 | 0.8266 | 0.1429 | 0.0138 | 0.0155 | 0.0169 | 0.0154 | 1.21 |
| Zn a | 0.8658 | 0.9050 | 0.7489 | 0.0128 | 0.0155 | 0.0250 | 0.0178 | 1.40 |
| Zn a | 0.8890 | 0.9190 | 0.0477 | 0.0138 | 0.0167 | 0.0179 | 0.0161 | 1.27 |
| Zn a | 0.8396 | 0.2059 | 0.9917 | 0.0139 | 0.0149 | 0.0163 | 0.0151 | 1.19 |
| Zn a | 0.0169 | 0.2292 | 0.5978 | 0.0127 | 0.0171 | 0.0216 | 0.0171 | 1.35 |
| Zn a | 0.3779 | 0.1200 | 0.3807 | 0.0142 | 0.0174 | 0.0218 | 0.0178 | 1.41 |
| Zn a | 0.5991 | 0.9562 | 0.5659 | 0.0145 | 0.0196 | 0.0303 | 0.0214 | 1.69 |
| Zn a | 0.0002 | 0.9159 | 0.3598 | 0.0139 | 0.0194 | 0.0213 | 0.0182 | 1.44 |
| Zn a | 0.3759 | 0.1052 | 0.8002 | 0.0164 | 0.0182 | 0.0264 | 0.0203 | 1.60 |
| Zn a | 0.3844 | 0.1177 | 0.0957 | 0.0139 | 0.0168 | 0.0181 | 0.0163 | 1.28 |
| Zn a | 0.8558 | 0.2009 | 0.2818 | 0.0133 | 0.0139 | 0.0159 | 0.0144 | 1.14 |
| Te a | 0.7662 | 0.1514 | 0.6770 | 0.0099 | 0.0193 | 0.0210 | 0.0167 | 1.32 |
| Te a | 0.4859 | 0.2221 | 0.9862 | 0.0121 | 0.0124 | 0.0128 | 0.0124 | 0.98 |
| Te a | 0.3005 | 0.2441 | 0.7117 | 0.0103 | 0.0138 | 0.0374 | 0.0205 | 1.62 |
| Te a | 0.0187 | 0.1305 | 0.4040 | 0.0102 | 0.0148 | 0.0165 | 0.0138 | 1.09 |
| Te a | 0.5276 | 0.9231 | 0.3102 | 0.0107 | 0.0122 | 0.0204 | 0.0144 | 1.14 |
| Te a | 0.0384 | 0.7940 | 0.5800 | 0.0104 | 0.0122 | 0.0192 | 0.0139 | 1.10 |
| Te a | 0.0065 | 0.8191 | 0.8636 | 0.0099 | 0.0113 | 0.0141 | 0.0117 | 0.93 |
| Te a | 0.9979 | 0.8159 | 0.1583 | 0.0104 | 0.0125 | 0.0137 | 0.0122 | 0.96 |
| Te a | 0.5052 | 0.2239 | 0.2791 | 0.0107 | 0.0118 | 0.0137 | 0.0121 | 0.95 |
| Te a | 0.5190 | 0.2451 | 0.5591 | 0.0095 | 0.0133 | 0.0178 | 0.0135 | 1.07 |
| Te a | 0.0117 | 0.1273 | 0.1075 | 0.0107 | 0.0110 | 0.0139 | 0.0119 | 0.94 |
| Te a | 0.9990 | 0.1103 | 0.8203 | 0.0105 | 0.0109 | 0.0200 | 0.0138 | 1.09 |
| Te a | 0.5044 | 0.9034 | 0.7233 | 0.0092 | 0.0133 | 0.0201 | 0.0142 | 1.12 |
| Te a | 0.5155 | 0.9119 | 0.0310 | 0.0108 | 0.0111 | 0.0137 | 0.0119 | 0.94 |
| Te a | 0.3079 | 0.8812 | 0.4492 | 0.0106 | 0.0152 | 0.0243 | 0.0167 | 1.32 |
| Te a | 0.8043 | 0.8041 | 0.4354 | 0.0112 | 0.0146 | 0.0177 | 0.0145 | 1.14 |
| Ce a | 0.4612 | 0.5586 | 0.8982 | 0.0049 | 0.0053 | 0.0264 | 0.0122 | 0.96 |
| Ce a | 0.9624 | 0.5484 | 0.7715 | 0.0052 | 0.0058 | 0.0132 | 0.0080 | 0.64 |
| Ce a | 0.9671 | 0.5082 | 0.5058 | 0.0051 | 0.0055 | 0.0143 | 0.0083 | 0.65 |
| Ce a | 0.4612 | 0.5015 | 0.1255 | 0.0050 | 0.0057 | 0.0139 | 0.0082 | 0.65 |
| Ce a | 0.4632 | 0.4963 | 0.3724 | 0.0054 | 0.0058 | 0.0141 | 0.0084 | 0.66 |
| Ce a | 0.9625 | 0.4720 | 0.2381 | 0.0049 | 0.0053 | 0.0201 | 0.0101 | 0.80 |
| Ce a | 0.9605 | 0.5340 | 0.0133 | 0.0050 | 0.0057 | 0.0143 | 0.0083 | 0.66 |
| Ce a | 0.4673 | 0.5310 | 0.6328 | 0.0052 | 0.0056 | 0.0161 | 0.0090 | 0.71 |

| T (K) | Mean U of F | Mean U of Zn | Mean U of Te | Mean U of Ce |
| --- | --- | --- | --- | --- |
| 0 | 0.0040 | 0.0026 | 0.0017 | 0.0013 |
| 100 | 0.0057 | 0.0062 | 0.0049 | 0.0033 |
| 200 | 0.0090 | 0.0115 | 0.0094 | 0.0061 |
| 300 | 0.0127 | 0.0170 | 0.0140 | 0.0091 |
| 400 | 0.0165 | 0.0226 | 0.0186 | 0.0120 |
| 600 | 0.0243 | 0.0338 | 0.0279 | 0.0180 |
| 900 | 0.0361 | 0.0506 | 0.0418 | 0.0270 |

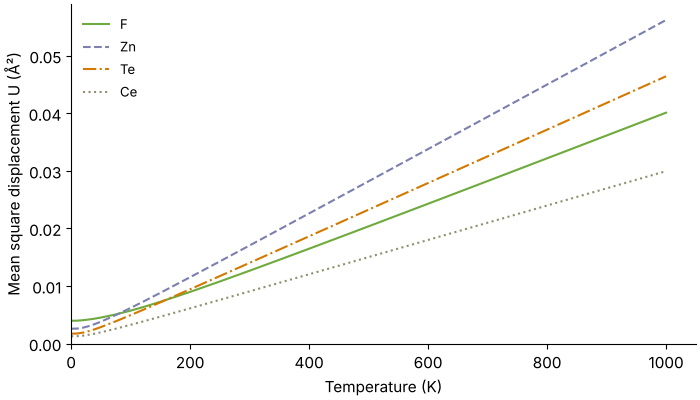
The harmonic mean square displacement along one direction in S8, averaged over directions and over each element's atoms. What remains at 0 K is zero-point motion.

#### The strongest X-ray line, worked through

For 0 3 0, d = 4.0431 Å, so 2θ = 21.97° and sin θ/λ = 0.1237 per Å. Each element's sum is over its atoms in the calculated cell of 60, and holds their phases and thermal factors.

| Element | f (electrons) | Sum, real part | Imaginary part |
| --- | --- | --- | --- |
| F | 7.97 | 1.026 | 0.183 |
| Zn | 27.09 | −4.972 | −3.280 |
| Te | 46.62 | −8.315 | −3.147 |
| Ce | 51.37 | −6.423 | −2.393 |

Adding f times each sum gives |F| = 916.5 electrons. The line's strength is |F|² times the number of equivalent reflections, 2, times the Lorentz and polarisation factor (1 + cos²2θ)/(sin²θ·cos θ) = 52.2. Neutrons have the same form without the factor 1 + cos²2θ.

#### Lines

From 2θ = 3.1° to 70°, 366 distinct reflections reach 1% of the strongest for X-rays or for neutrons. These are the 150 strongest. Reflections that overlap are listed apart.

| h k l | d (Å) | 2θ (°) | Equivalents | X-ray F (electrons) | X-ray strength (strongest = 100) | Neutron F (fm) | Neutron strength (strongest = 100) |
| --- | --- | --- | --- | --- | --- | --- | --- |
| 0 1 0 | 12.1292 | 7.28 | 2 | 13.4 | 0.2 | 61.7 | 100.0 |
| 0 2 0 | 6.0646 | 14.59 | 2 | 171.9 | 8.2 | 51.1 | 17.3 |
| 0 1 2 | 5.0574 | 17.52 | 2 | 138.3 | 3.6 | 14.2 | 0.9 |
| 0 2 1 | 4.8285 | 18.36 | 2 | 181.3 | 5.7 | 17.7 | 1.3 |
| 0 0 3 | 4.4815 | 19.79 | 2 | 163.6 | 4.0 | 23.3 | 2.0 |
| −1 2 1 | 4.0483 | 21.94 | 2 | 155.5 | 2.9 | 24.0 | 1.7 |
| 0 3 0 | 4.0431 | 21.97 | 2 | 916.5 | 100.0 | 112.3 | 37.4 |
| 1 2 −3 | 3.9248 | 22.64 | 2 | 181.9 | 3.7 | 13.6 | 0.5 |
| 0 3 −3 | 3.9161 | 22.69 | 2 | 247.2 | 6.8 | 39.8 | 4.4 |
| 1 −2 3 | 3.9091 | 22.73 | 2 | 162.5 | 2.9 | 35.1 | 3.4 |
| 1 0 −3 | 3.8386 | 23.15 | 2 | 229.0 | 5.6 | 28.1 | 2.1 |
| 1 0 3 | 3.8034 | 23.37 | 2 | 277.2 | 8.0 | 25.5 | 1.7 |
| 0 1 3 | 3.7308 | 23.83 | 2 | 388.5 | 15.2 | 60.2 | 9.2 |
| 2 0 0 | 3.6558 | 24.33 | 2 | 842.3 | 68.2 | 91.5 | 20.4 |
| 1 −3 0 | 3.5505 | 25.06 | 2 | 346.7 | 10.9 | 32.0 | 2.4 |
| 2 0 −1 | 3.5370 | 25.16 | 2 | 196.6 | 3.5 | 31.6 | 2.3 |
| 1 3 0 | 3.5260 | 25.24 | 2 | 345.4 | 10.6 | 35.3 | 2.8 |
| 2 1 −1 | 3.4918 | 25.49 | 2 | 267.9 | 6.3 | 34.4 | 2.6 |
| 2 −1 1 | 3.4896 | 25.51 | 2 | 193.1 | 3.2 | 16.8 | 0.6 |
| 0 3 −4 | 3.3581 | 26.52 | 2 | 348.0 | 9.7 | 39.6 | 3.2 |
| −1 1 3 | 3.3383 | 26.68 | 2 | 282.1 | 6.3 | 42.0 | 3.6 |
| 1 1 3 | 3.3084 | 26.93 | 2 | 241.2 | 4.5 | 34.3 | 2.4 |
| 1 1 −4 | 3.2787 | 27.18 | 2 | 459.1 | 16.0 | 25.6 | 1.3 |
| 2 1 −2 | 3.2772 | 27.19 | 2 | 206.3 | 3.2 | 28.9 | 1.6 |
| 1 2 −4 | 3.2745 | 27.21 | 2 | 388.4 | 11.5 | 44.4 | 3.9 |
| 0 4 −1 | 3.2625 | 27.31 | 2 | 252.7 | 4.8 | 19.4 | 0.7 |
| 2 −1 2 | 3.2607 | 27.33 | 2 | 211.4 | 3.4 | 23.2 | 1.0 |
| 1 −2 4 | 3.2580 | 27.35 | 2 | 446.6 | 15.0 | 24.1 | 1.1 |
| 1 −1 4 | 3.2558 | 27.37 | 2 | 411.1 | 12.7 | 28.4 | 1.6 |
| 2 2 0 | 3.1197 | 28.59 | 2 | 251.6 | 4.3 | 13.2 | 0.3 |
| 2 2 −2 | 3.1054 | 28.72 | 2 | 256.4 | 4.5 | 34.0 | 2.0 |
| 2 −2 2 | 3.1023 | 28.75 | 2 | 219.8 | 3.3 | 27.9 | 1.4 |
| 1 0 −4 | 3.0659 | 29.10 | 2 | 169.0 | 1.9 | 41.0 | 2.9 |
| 1 3 −4 | 3.0557 | 29.20 | 2 | 402.1 | 10.6 | 58.9 | 6.0 |
| 0 2 3 | 3.0501 | 29.26 | 2 | 207.8 | 2.8 | 43.6 | 3.3 |
| 1 −3 4 | 3.0475 | 29.28 | 2 | 258.6 | 4.3 | 37.9 | 2.5 |
| 1 0 4 | 3.0420 | 29.34 | 2 | 158.9 | 1.6 | 43.8 | 3.3 |
| 0 4 0 | 3.0323 | 29.43 | 2 | 25.3 | 0.0 | 51.2 | 4.4 |
| 0 1 4 | 2.9405 | 30.37 | 2 | 263.3 | 4.2 | 73.3 | 8.6 |
| 0 4 −4 | 2.9371 | 30.41 | 2 | 362.4 | 7.9 | 80.9 | 10.4 |
| 2 2 −3 | 2.8775 | 31.05 | 2 | 363.9 | 7.6 | 55.6 | 4.7 |
| 2 −2 3 | 2.8651 | 31.19 | 2 | 461.3 | 12.1 | 73.5 | 8.2 |
| 2 0 −3 | 2.8472 | 31.39 | 2 | 230.1 | 3.0 | 39.7 | 2.4 |
| 2 0 3 | 2.8186 | 31.72 | 2 | 210.2 | 2.4 | 44.3 | 2.9 |
| 1 −4 0 | 2.8091 | 31.83 | 2 | 239.9 | 3.1 | 48.1 | 3.4 |
| 1 4 0 | 2.7929 | 32.02 | 2 | 278.0 | 4.1 | 52.9 | 4.1 |
| −1 1 4 | 2.7386 | 32.67 | 2 | 405.3 | 8.4 | 37.9 | 2.0 |
| 1 4 −4 | 2.7265 | 32.82 | 2 | 413.5 | 8.7 | 43.9 | 2.7 |
| 1 −4 4 | 2.7244 | 32.85 | 2 | 407.2 | 8.4 | 43.1 | 2.6 |
| 2 −3 0 | 2.7227 | 32.87 | 2 | 544.3 | 15.0 | 43.6 | 2.6 |
| 1 1 4 | 2.7178 | 32.93 | 2 | 449.4 | 10.2 | 46.7 | 3.0 |
| 2 3 0 | 2.7007 | 33.14 | 2 | 420.1 | 8.8 | 12.5 | 0.2 |
| 2 3 −3 | 2.6738 | 33.49 | 2 | 316.3 | 4.9 | 53.2 | 3.8 |
| 2 −3 3 | 2.6709 | 33.53 | 2 | 319.9 | 5.0 | 54.7 | 4.0 |
| 0 5 −3 | 2.6402 | 33.93 | 2 | 321.3 | 4.9 | 75.6 | 7.4 |
| 2 1 3 | 2.5968 | 34.51 | 2 | 263.9 | 3.2 | 60.2 | 4.6 |
| 0 2 4 | 2.5287 | 35.47 | 2 | 71.4 | 0.2 | 53.0 | 3.4 |
| 0 3 3 | 2.5259 | 35.51 | 2 | 414.0 | 7.3 | 92.6 | 10.2 |
| 0 5 −4 | 2.5257 | 35.51 | 2 | 272.2 | 3.2 | 91.5 | 10.0 |
| 2 0 −4 | 2.4871 | 36.08 | 2 | 396.9 | 6.5 | 115.6 | 15.5 |
| 2 3 −4 | 2.4775 | 36.23 | 2 | 205.9 | 1.7 | 91.4 | 9.6 |
| 2 −3 4 | 2.4687 | 36.36 | 2 | 135.6 | 0.7 | 68.0 | 5.3 |
| 2 0 4 | 2.4617 | 36.47 | 2 | 364.0 | 5.4 | 106.0 | 12.8 |
| 2 −4 1 | 2.4418 | 36.78 | 2 | 266.8 | 2.8 | 18.2 | 0.4 |
| 2 4 −1 | 2.4266 | 37.02 | 2 | 373.9 | 5.5 | 41.8 | 1.9 |
| −1 2 4 | 2.3981 | 37.47 | 2 | 419.7 | 6.7 | 72.0 | 5.6 |
| −1 3 3 | 2.3956 | 37.51 | 2 | 308.1 | 3.6 | 56.4 | 3.4 |
| 1 −5 4 | 2.3878 | 37.64 | 2 | 339.4 | 4.3 | 60.6 | 4.0 |
| 1 5 −4 | 2.3868 | 37.66 | 2 | 321.0 | 3.9 | 57.8 | 3.6 |
| 3 1 0 | 2.3857 | 37.67 | 2 | 79.0 | 0.2 | 60.2 | 3.9 |
| 1 2 4 | 2.3816 | 37.74 | 2 | 411.0 | 6.3 | 73.0 | 5.7 |
| 1 3 3 | 2.3795 | 37.78 | 2 | 333.9 | 4.2 | 61.0 | 4.0 |
| 1 −5 0 | 2.3081 | 38.99 | 2 | 250.1 | 2.2 | 70.8 | 5.1 |
| −2 1 4 | 2.3037 | 39.07 | 2 | 69.3 | 0.2 | 55.6 | 3.1 |
| 1 5 0 | 2.2968 | 39.19 | 2 | 205.5 | 1.5 | 68.2 | 4.7 |
| 2 −4 4 | 2.2884 | 39.34 | 2 | 28.0 | 0.0 | 70.8 | 5.0 |
| 3 −2 0 | 2.2679 | 39.71 | 2 | 236.8 | 1.9 | 107.8 | 11.3 |
| 3 2 0 | 2.2551 | 39.95 | 2 | 230.7 | 1.8 | 116.9 | 13.2 |
| 0 6 −4 | 2.1760 | 41.46 | 2 | 424.3 | 5.5 | 10.8 | 0.1 |
| 3 2 −3 | 2.1615 | 41.76 | 2 | 305.0 | 2.8 | 58.2 | 3.0 |
| 3 −2 3 | 2.1536 | 41.92 | 2 | 318.2 | 3.0 | 59.9 | 3.2 |
| 3 0 −3 | 2.1504 | 41.98 | 2 | 334.8 | 3.3 | 55.8 | 2.8 |
| 2 −5 3 | 2.1433 | 42.13 | 2 | 340.6 | 3.4 | 32.8 | 0.9 |
| 0 4 3 | 2.1341 | 42.32 | 2 | 522.3 | 7.9 | 55.8 | 2.7 |
| 3 0 3 | 2.1318 | 42.36 | 2 | 377.2 | 4.1 | 65.9 | 3.8 |
| 1 −6 3 | 2.1262 | 42.48 | 2 | 259.9 | 1.9 | 60.0 | 3.1 |
| 0 3 −7 | 2.1059 | 42.91 | 2 | 525.2 | 7.8 | 99.2 | 8.4 |
| 0 2 −7 | 2.0984 | 43.07 | 2 | 744.2 | 15.5 | 145.0 | 17.8 |
| 3 −3 0 | 2.0949 | 43.15 | 2 | 479.1 | 6.4 | 135.0 | 15.3 |
| 1 −6 4 | 2.0868 | 43.32 | 2 | 399.8 | 4.4 | 83.5 | 5.8 |
| 1 6 −4 | 2.0844 | 43.38 | 2 | 463.1 | 5.9 | 96.3 | 7.7 |
| 3 3 0 | 2.0798 | 43.48 | 2 | 397.0 | 4.3 | 113.3 | 10.7 |
| 2 2 4 | 2.0689 | 43.72 | 2 | 106.5 | 0.3 | 62.6 | 3.2 |
| 3 1 −4 | 2.0355 | 44.47 | 2 | 562.0 | 8.2 | 108.9 | 9.5 |
| 3 2 −4 | 2.0329 | 44.53 | 2 | 509.8 | 6.7 | 101.3 | 8.2 |
| 3 1 3 | 2.0301 | 44.60 | 2 | 419.4 | 4.5 | 63.9 | 3.2 |
| 3 −2 4 | 2.0211 | 44.81 | 2 | 552.1 | 7.8 | 112.1 | 9.9 |
| 3 −1 4 | 2.0191 | 44.85 | 2 | 515.3 | 6.8 | 103.7 | 8.5 |
| 3 3 1 | 1.9897 | 45.55 | 2 | 216.0 | 1.1 | 65.6 | 3.3 |
| 3 0 −4 | 1.9828 | 45.72 | 2 | 423.4 | 4.4 | 91.2 | 6.3 |
| 3 3 −4 | 1.9758 | 45.89 | 2 | 429.5 | 4.5 | 95.8 | 6.9 |
| 3 −3 4 | 1.9692 | 46.06 | 2 | 353.9 | 3.0 | 74.4 | 4.2 |
| 3 0 4 | 1.9635 | 46.20 | 2 | 339.0 | 2.7 | 70.4 | 3.7 |
| 3 −4 1 | 1.9584 | 46.32 | 2 | 311.2 | 2.3 | 84.1 | 5.3 |
| 3 4 −1 | 1.9467 | 46.62 | 2 | 367.5 | 3.2 | 88.5 | 5.8 |
| 0 7 −3 | 1.9032 | 47.75 | 2 | 194.9 | 0.8 | 82.5 | 4.8 |
| 2 −6 3 | 1.9006 | 47.82 | 2 | 296.1 | 1.9 | 71.3 | 3.6 |
| 0 4 4 | 1.8945 | 47.98 | 2 | 316.6 | 2.2 | 110.8 | 8.6 |
| 3 2 3 | 1.8938 | 48.00 | 2 | 328.9 | 2.4 | 66.8 | 3.1 |
| 0 7 −4 | 1.8925 | 48.04 | 2 | 505.1 | 5.6 | 149.0 | 15.5 |
| 3 4 0 | 1.8921 | 48.05 | 2 | 334.3 | 2.4 | 74.3 | 3.9 |
| −3 1 4 | 1.8867 | 48.19 | 2 | 460.8 | 4.6 | 101.2 | 7.1 |
| −2 3 4 | 1.8806 | 48.36 | 2 | 355.1 | 2.7 | 86.5 | 5.2 |
| 3 4 −4 | 1.8766 | 48.47 | 2 | 518.1 | 5.7 | 111.3 | 8.5 |
| 3 −4 4 | 1.8745 | 48.53 | 2 | 456.0 | 4.4 | 106.4 | 7.8 |
| 2 −6 4 | 1.8716 | 48.61 | 2 | 282.5 | 1.7 | 67.5 | 3.1 |
| 2 6 −4 | 1.8681 | 48.70 | 2 | 307.1 | 2.0 | 71.4 | 3.5 |
| 3 1 4 | 1.8664 | 48.75 | 2 | 416.3 | 3.7 | 95.8 | 6.3 |
| −2 4 3 | 1.8517 | 49.16 | 2 | 308.7 | 2.0 | 66.3 | 3.0 |
| 0 3 −8 | 1.8467 | 49.31 | 2 | 419.7 | 3.6 | 150.8 | 15.2 |
| 0 7 −5 | 1.8461 | 49.32 | 2 | 231.3 | 1.1 | 79.8 | 4.3 |
| 0 5 3 | 1.8380 | 49.55 | 2 | 460.1 | 4.3 | 129.8 | 11.2 |
| 2 4 3 | 1.8346 | 49.65 | 2 | 350.0 | 2.5 | 76.2 | 3.8 |
| 4 0 0 | 1.8279 | 49.85 | 2 | 506.1 | 5.1 | 72.7 | 3.5 |
| 2 2 −7 | 1.8266 | 49.88 | 2 | 348.8 | 2.4 | 67.9 | 3.0 |
| 0 2 −8 | 1.8260 | 49.90 | 2 | 424.2 | 3.6 | 129.9 | 11.1 |
| 0 4 −8 | 1.8254 | 49.92 | 2 | 365.7 | 2.7 | 118.9 | 9.3 |
| 0 6 −7 | 1.8190 | 50.11 | 2 | 286.8 | 1.6 | 70.3 | 3.2 |
| 4 −1 0 | 1.8097 | 50.38 | 2 | 370.2 | 2.7 | 71.2 | 3.3 |
| 4 1 0 | 1.8053 | 50.51 | 2 | 433.7 | 3.7 | 78.6 | 4.0 |
| 0 1 7 | 1.7861 | 51.10 | 2 | 556.4 | 5.9 | 89.8 | 5.1 |
| 0 1 −8 | 1.7672 | 51.68 | 2 | 388.8 | 2.8 | 92.4 | 5.3 |
| 0 5 −8 | 1.7661 | 51.72 | 2 | 359.7 | 2.4 | 84.6 | 4.4 |
| −3 2 4 | 1.7647 | 51.76 | 2 | 317.1 | 1.9 | 76.9 | 3.7 |
| 3 −5 4 | 1.7545 | 52.09 | 2 | 448.6 | 3.7 | 97.8 | 5.8 |
| 3 5 −4 | 1.7532 | 52.13 | 2 | 430.9 | 3.4 | 95.5 | 5.6 |
| 3 2 4 | 1.7451 | 52.39 | 2 | 327.7 | 1.9 | 74.4 | 3.4 |
| 2 3 −8 | 1.6534 | 55.53 | 2 | 432.5 | 2.9 | 38.3 | 0.8 |
| 2 −7 0 | 1.5707 | 58.73 | 2 | 326.9 | 1.5 | 84.1 | 3.6 |
| 2 7 0 | 1.5608 | 59.14 | 2 | 369.7 | 1.9 | 94.0 | 4.4 |
| 3 6 −7 | 1.4594 | 63.71 | 2 | 340.0 | 1.3 | 80.5 | 2.9 |
| 3 −6 7 | 1.4560 | 63.88 | 2 | 379.1 | 1.6 | 101.4 | 4.6 |
| 2 −8 1 | 1.4553 | 63.92 | 2 | 259.2 | 0.8 | 84.7 | 3.2 |
| −3 1 7 | 1.4481 | 64.27 | 2 | 306.6 | 1.1 | 85.9 | 3.3 |
| 3 1 7 | 1.4333 | 65.02 | 2 | 307.8 | 1.0 | 93.7 | 3.8 |
| 3 −1 8 | 1.4242 | 65.49 | 2 | 104.4 | 0.1 | 86.5 | 3.2 |
| 3 0 −8 | 1.3903 | 67.29 | 2 | 184.4 | 0.3 | 99.1 | 4.1 |
| 3 6 −8 | 1.3850 | 67.58 | 2 | 295.3 | 0.9 | 118.3 | 5.8 |
| 3 −6 8 | 1.3804 | 67.84 | 2 | 184.0 | 0.3 | 92.0 | 3.5 |
| 3 0 8 | 1.3769 | 68.04 | 2 | 127.2 | 0.2 | 88.2 | 3.2 |

### Limits

As a test, six supercells were drawn from the harmonic phonons' own distribution of displacements, with zero-point motion. This is the rms force that the harmonic constants miss in them, as a share of the whole, at the first of 100, 300 and 600 K where it passes 40%. The test's supercell is smaller than the phonons', and has harmonic constants of its own. A large share need not shift an element's mean frequency much.

| T (K) | All atoms of S8 | F | Zn | Te | Ce |
| --- | --- | --- | --- | --- | --- |
| 600 | 39% | 39% | 47% | 35% | 36% |

Texture, absorption, anomalous scattering and diffuse scattering are left out. The neutron pattern is the nuclei's alone, with no magnetic lines. For Zn in S8 47% of the rms force isn't harmonic at 600 K, so that element's motion is rough from there. No separate long-range electric term is added to the phonons, so the splitting of longitudinal from transverse optical modes is missing at Γ and rough near it.

DFT did not finish relaxing S8, so its peaks' angles, and their shifts in the learned potential's cell, are for a cell that isn't at DFT's minimum.

The expansion behind the warm cell proved to hang on the size of the strains used to find it, so that cell and its lines' angles are rough.

## Local structure and the atoms' vibrations of polymorph S8

The phonons here are calculated in the learned interatomic potential that was used for the structure search.

Total scattering and X-ray absorption fine structure see distances between atoms, blurred by vibration. Neighbours tend to move together, so the blur is less than their separate motions would give. For two atoms joined by the unit vector d, the mean square relative displacement is σ² = d·U₁·d + d·U₂·d − 2⟨(d·u₁)(d·u₂)⟩, where U is an atom's own mean square displacement and the last term is summed over all the phonons with their phases.

### Polymorph S8

The phonons are the learned potential's, from a supercell of 1860 atoms and a mesh of 10×6×6 wave vectors. Distances are those of its static structure, with no thermal expansion.

#### Near contacts

Each row is a set of contacts that symmetry makes equal, in the first shell of its two elements. Two elements are listed if their shortest distance is within 1.25 times the larger of their nearest-neighbour distances. A shell ends at the widest gap in their distances that begins within 1.35 times the shortest. σ² is in Å². The last column is the share of the two atoms' separate motion at 300 K that their moving together removes.

| Pair | Length (Å) | In the primitive cell | σ² at 20 K | σ² at 100 K | σ² at 200 K | σ² at 300 K | σ² at 450 K | σ² at 600 K | Correlation |
| --- | --- | --- | --- | --- | --- | --- | --- | --- | --- |
| F–F | 2.533 | 1 | 0.0053 | 0.0057 | 0.0071 | 0.0092 | 0.0126 | 0.0163 | 63% |
| F–F | 2.609 | 1 | 0.0056 | 0.0060 | 0.0075 | 0.0096 | 0.0133 | 0.0173 | 60% |
| F–F | 2.610 | 1 | 0.0058 | 0.0063 | 0.0080 | 0.0105 | 0.0146 | 0.0190 | 62% |
| F–F | 2.611 | 1 | 0.0058 | 0.0061 | 0.0078 | 0.0101 | 0.0140 | 0.0181 | 57% |
| F–F | 2.614 | 1 | 0.0057 | 0.0061 | 0.0077 | 0.0100 | 0.0139 | 0.0180 | 58% |
| F–F | 2.616 | 1 | 0.0057 | 0.0060 | 0.0076 | 0.0098 | 0.0136 | 0.0176 | 57% |
| F–F | 2.621 | 1 | 0.0058 | 0.0061 | 0.0077 | 0.0100 | 0.0138 | 0.0179 | 57% |
| F–F | 2.622 | 1 | 0.0057 | 0.0060 | 0.0075 | 0.0097 | 0.0135 | 0.0174 | 62% |
| F–F | 2.623 | 1 | 0.0058 | 0.0061 | 0.0077 | 0.0100 | 0.0139 | 0.0179 | 60% |
| F–F | 2.625 | 1 | 0.0058 | 0.0062 | 0.0080 | 0.0104 | 0.0145 | 0.0188 | 61% |
| F–F | 2.633 | 1 | 0.0059 | 0.0062 | 0.0079 | 0.0103 | 0.0143 | 0.0185 | 58% |
| F–F | 2.635 | 1 | 0.0058 | 0.0062 | 0.0078 | 0.0101 | 0.0140 | 0.0182 | 60% |
| F–F | 2.635 | 1 | 0.0059 | 0.0063 | 0.0081 | 0.0105 | 0.0146 | 0.0190 | 58% |
| F–F | 2.637 | 1 | 0.0058 | 0.0062 | 0.0078 | 0.0102 | 0.0141 | 0.0183 | 58% |
| F–F | 2.637 | 1 | 0.0052 | 0.0055 | 0.0068 | 0.0087 | 0.0120 | 0.0154 | 48% |
| F–F | 2.638 | 1 | 0.0060 | 0.0064 | 0.0081 | 0.0106 | 0.0147 | 0.0191 | 58% |
| F–F | 2.642 | 1 | 0.0060 | 0.0063 | 0.0081 | 0.0105 | 0.0147 | 0.0190 | 58% |
| F–F | 2.650 | 1 | 0.0059 | 0.0062 | 0.0079 | 0.0102 | 0.0142 | 0.0185 | 56% |
| F–F | 2.653 | 1 | 0.0061 | 0.0065 | 0.0084 | 0.0110 | 0.0153 | 0.0199 | 64% |
| F–F | 2.661 | 1 | 0.0054 | 0.0057 | 0.0071 | 0.0091 | 0.0125 | 0.0161 | 48% |
| F–F | 2.663 | 1 | 0.0062 | 0.0066 | 0.0085 | 0.0112 | 0.0157 | 0.0203 | 57% |
| F–F | 2.672 | 1 | 0.0059 | 0.0064 | 0.0083 | 0.0109 | 0.0152 | 0.0198 | 57% |
| F–F | 2.672 | 1 | 0.0061 | 0.0066 | 0.0085 | 0.0112 | 0.0156 | 0.0203 | 65% |
| F–F | 2.675 | 1 | 0.0053 | 0.0058 | 0.0073 | 0.0094 | 0.0130 | 0.0168 | 45% |
| F–F | 2.681 | 1 | 0.0054 | 0.0058 | 0.0073 | 0.0094 | 0.0130 | 0.0168 | 46% |
| F–F | 2.687 | 1 | 0.0062 | 0.0067 | 0.0087 | 0.0115 | 0.0161 | 0.0209 | 64% |
| F–F | 2.690 | 1 | 0.0054 | 0.0058 | 0.0072 | 0.0093 | 0.0128 | 0.0165 | 46% |
| F–F | 2.697 | 1 | 0.0062 | 0.0068 | 0.0089 | 0.0118 | 0.0166 | 0.0216 | 60% |
| F–F | 2.700 | 1 | 0.0060 | 0.0066 | 0.0086 | 0.0113 | 0.0159 | 0.0206 | 56% |
| F–F | 2.702 | 1 | 0.0063 | 0.0068 | 0.0088 | 0.0116 | 0.0163 | 0.0213 | 60% |
| F–F | 2.711 | 1 | 0.0062 | 0.0067 | 0.0088 | 0.0116 | 0.0163 | 0.0212 | 59% |
| F–F | 2.715 | 1 | 0.0063 | 0.0069 | 0.0091 | 0.0120 | 0.0169 | 0.0220 | 58% |
| F–F | 2.722 | 1 | 0.0056 | 0.0062 | 0.0079 | 0.0103 | 0.0144 | 0.0187 | 44% |
| F–F | 2.725 | 1 | 0.0063 | 0.0068 | 0.0089 | 0.0118 | 0.0165 | 0.0215 | 57% |
| F–F | 2.728 | 1 | 0.0057 | 0.0062 | 0.0079 | 0.0104 | 0.0144 | 0.0187 | 43% |
| F–F | 2.747 | 1 | 0.0066 | 0.0072 | 0.0096 | 0.0128 | 0.0180 | 0.0235 | 55% |
| F–F | 2.754 | 1 | 0.0063 | 0.0069 | 0.0091 | 0.0120 | 0.0169 | 0.0220 | 58% |
| F–F | 2.770 | 1 | 0.0063 | 0.0070 | 0.0092 | 0.0123 | 0.0173 | 0.0225 | 55% |
| F–F | 2.786 | 1 | 0.0066 | 0.0072 | 0.0097 | 0.0129 | 0.0182 | 0.0238 | 53% |
| F–F | 2.793 | 1 | 0.0058 | 0.0063 | 0.0081 | 0.0106 | 0.0148 | 0.0192 | 42% |
| F–F | 2.896 | 1 | 0.0072 | 0.0084 | 0.0120 | 0.0165 | 0.0236 | 0.0309 | 34% |
| F–F | 2.902 | 1 | 0.0073 | 0.0086 | 0.0124 | 0.0171 | 0.0245 | 0.0321 | 34% |
| F–F | 2.908 | 1 | 0.0072 | 0.0084 | 0.0120 | 0.0165 | 0.0236 | 0.0309 | 34% |
| F–F | 2.913 | 1 | 0.0072 | 0.0085 | 0.0123 | 0.0168 | 0.0241 | 0.0316 | 33% |
| F–F | 2.915 | 1 | 0.0073 | 0.0087 | 0.0127 | 0.0174 | 0.0250 | 0.0328 | 33% |
| F–F | 2.956 | 1 | 0.0076 | 0.0096 | 0.0144 | 0.0200 | 0.0289 | 0.0380 | 23% |
| F–F | 2.960 | 1 | 0.0075 | 0.0090 | 0.0132 | 0.0182 | 0.0261 | 0.0343 | 30% |
| F–F | 2.973 | 1 | 0.0076 | 0.0094 | 0.0138 | 0.0190 | 0.0274 | 0.0360 | 26% |
| F–F | 2.989 | 1 | 0.0076 | 0.0093 | 0.0136 | 0.0187 | 0.0270 | 0.0354 | 25% |
| F–F | 2.992 | 1 | 0.0076 | 0.0093 | 0.0139 | 0.0192 | 0.0277 | 0.0364 | 25% |
| F–F | 2.996 | 1 | 0.0076 | 0.0093 | 0.0139 | 0.0192 | 0.0277 | 0.0364 | 30% |
| F–F | 3.001 | 1 | 0.0079 | 0.0094 | 0.0138 | 0.0191 | 0.0275 | 0.0361 | 29% |
| F–F | 3.002 | 1 | 0.0076 | 0.0093 | 0.0137 | 0.0189 | 0.0273 | 0.0358 | 25% |
| F–F | 3.004 | 1 | 0.0076 | 0.0093 | 0.0137 | 0.0189 | 0.0272 | 0.0357 | 23% |
| F–F | 3.011 | 1 | 0.0075 | 0.0092 | 0.0135 | 0.0186 | 0.0268 | 0.0352 | 27% |
| F–F | 3.012 | 1 | 0.0075 | 0.0090 | 0.0132 | 0.0181 | 0.0261 | 0.0342 | 26% |
| F–F | 3.019 | 1 | 0.0079 | 0.0098 | 0.0147 | 0.0204 | 0.0294 | 0.0387 | 30% |
| F–F | 3.039 | 1 | 0.0079 | 0.0099 | 0.0150 | 0.0209 | 0.0302 | 0.0398 | 28% |
| F–F | 3.044 | 1 | 0.0078 | 0.0095 | 0.0141 | 0.0195 | 0.0281 | 0.0370 | 24% |
| F–F | 3.059 | 1 | 0.0078 | 0.0099 | 0.0150 | 0.0209 | 0.0302 | 0.0397 | 24% |
| F–F | 3.081 | 1 | 0.0076 | 0.0093 | 0.0137 | 0.0190 | 0.0274 | 0.0360 | 24% |
| F–F | 3.083 | 1 | 0.0076 | 0.0093 | 0.0136 | 0.0188 | 0.0270 | 0.0355 | 24% |
| F–F | 3.086 | 1 | 0.0081 | 0.0096 | 0.0141 | 0.0195 | 0.0281 | 0.0370 | 27% |
| F–F | 3.102 | 1 | 0.0080 | 0.0095 | 0.0139 | 0.0192 | 0.0277 | 0.0364 | 24% |
| F–F | 3.146 | 1 | 0.0079 | 0.0099 | 0.0147 | 0.0205 | 0.0296 | 0.0389 | 18% |
| F–F | 3.161 | 1 | 0.0079 | 0.0098 | 0.0146 | 0.0202 | 0.0292 | 0.0383 | 23% |
| F–F | 3.168 | 1 | 0.0079 | 0.0096 | 0.0143 | 0.0198 | 0.0285 | 0.0375 | 22% |
| F–F | 3.170 | 1 | 0.0079 | 0.0098 | 0.0146 | 0.0203 | 0.0294 | 0.0386 | 21% |
| F–F | 3.172 | 1 | 0.0078 | 0.0096 | 0.0141 | 0.0196 | 0.0282 | 0.0371 | 22% |
| F–F | 3.175 | 1 | 0.0079 | 0.0098 | 0.0146 | 0.0203 | 0.0293 | 0.0386 | 19% |
| F–F | 3.182 | 1 | 0.0082 | 0.0103 | 0.0155 | 0.0216 | 0.0313 | 0.0412 | 17% |
| F–F | 3.191 | 1 | 0.0080 | 0.0097 | 0.0144 | 0.0199 | 0.0287 | 0.0378 | 22% |
| Zn–F | 2.063 | 1 | 0.0040 | 0.0044 | 0.0060 | 0.0079 | 0.0112 | 0.0146 | 68% |
| Zn–F | 2.068 | 1 | 0.0042 | 0.0047 | 0.0064 | 0.0086 | 0.0121 | 0.0158 | 66% |
| Zn–F | 2.114 | 1 | 0.0049 | 0.0059 | 0.0086 | 0.0119 | 0.0172 | 0.0225 | 56% |
| Zn–F | 2.118 | 1 | 0.0054 | 0.0067 | 0.0102 | 0.0143 | 0.0207 | 0.0272 | 51% |
| Zn–F | 2.125 | 1 | 0.0050 | 0.0061 | 0.0090 | 0.0125 | 0.0180 | 0.0236 | 57% |
| Te–F | 3.087 | 1 | 0.0052 | 0.0080 | 0.0131 | 0.0187 | 0.0274 | 0.0363 | 55% |
| Te–F | 3.167 | 1 | 0.0052 | 0.0073 | 0.0117 | 0.0166 | 0.0243 | 0.0321 | 46% |
| Te–F | 3.246 | 1 | 0.0046 | 0.0062 | 0.0096 | 0.0135 | 0.0196 | 0.0258 | 40% |
| Te–F | 3.309 | 1 | 0.0047 | 0.0064 | 0.0100 | 0.0141 | 0.0204 | 0.0269 | 37% |
| Te–F | 3.329 | 1 | 0.0052 | 0.0074 | 0.0119 | 0.0169 | 0.0247 | 0.0326 | 32% |
| Te–F | 3.357 | 1 | 0.0051 | 0.0076 | 0.0122 | 0.0174 | 0.0255 | 0.0337 | 37% |
| Te–F | 3.382 | 1 | 0.0053 | 0.0083 | 0.0136 | 0.0195 | 0.0286 | 0.0378 | 32% |
| Te–F | 3.382 | 1 | 0.0053 | 0.0080 | 0.0131 | 0.0187 | 0.0275 | 0.0363 | 30% |
| Te–F | 3.385 | 1 | 0.0049 | 0.0067 | 0.0105 | 0.0149 | 0.0217 | 0.0286 | 37% |
| Ce–F | 2.266 | 1 | 0.0029 | 0.0029 | 0.0035 | 0.0043 | 0.0059 | 0.0075 | 79% |
| Ce–F | 2.294 | 1 | 0.0031 | 0.0032 | 0.0038 | 0.0049 | 0.0067 | 0.0086 | 77% |
| Ce–F | 2.295 | 1 | 0.0031 | 0.0032 | 0.0039 | 0.0049 | 0.0067 | 0.0086 | 78% |
| Ce–F | 2.296 | 1 | 0.0031 | 0.0032 | 0.0039 | 0.0049 | 0.0067 | 0.0087 | 78% |
| Ce–F | 2.304 | 1 | 0.0031 | 0.0032 | 0.0039 | 0.0050 | 0.0069 | 0.0089 | 76% |
| Ce–F | 2.314 | 1 | 0.0032 | 0.0033 | 0.0041 | 0.0053 | 0.0073 | 0.0094 | 74% |
| Ce–F | 2.366 | 1 | 0.0033 | 0.0035 | 0.0044 | 0.0057 | 0.0079 | 0.0102 | 62% |
| Ce–F | 2.381 | 1 | 0.0034 | 0.0036 | 0.0046 | 0.0061 | 0.0085 | 0.0110 | 59% |
| Ce–F | 2.382 | 1 | 0.0034 | 0.0036 | 0.0045 | 0.0059 | 0.0083 | 0.0107 | 62% |
| Ce–F | 2.383 | 1 | 0.0034 | 0.0036 | 0.0047 | 0.0061 | 0.0085 | 0.0111 | 65% |
| Ce–F | 2.384 | 1 | 0.0034 | 0.0037 | 0.0047 | 0.0062 | 0.0086 | 0.0112 | 71% |
| Ce–F | 2.385 | 1 | 0.0034 | 0.0037 | 0.0047 | 0.0061 | 0.0086 | 0.0111 | 66% |
| Ce–F | 2.387 | 1 | 0.0034 | 0.0037 | 0.0048 | 0.0063 | 0.0087 | 0.0114 | 67% |
| Ce–F | 2.389 | 1 | 0.0035 | 0.0037 | 0.0048 | 0.0063 | 0.0088 | 0.0114 | 62% |
| Ce–F | 2.396 | 1 | 0.0035 | 0.0038 | 0.0049 | 0.0065 | 0.0091 | 0.0118 | 59% |
| Ce–F | 2.396 | 1 | 0.0035 | 0.0037 | 0.0049 | 0.0064 | 0.0089 | 0.0116 | 64% |
| Ce–F | 2.401 | 1 | 0.0035 | 0.0038 | 0.0050 | 0.0065 | 0.0092 | 0.0119 | 66% |
| Ce–F | 2.404 | 1 | 0.0036 | 0.0039 | 0.0050 | 0.0066 | 0.0093 | 0.0121 | 60% |
| Ce–F | 2.407 | 1 | 0.0035 | 0.0038 | 0.0050 | 0.0066 | 0.0092 | 0.0119 | 58% |
| Ce–F | 2.408 | 1 | 0.0035 | 0.0038 | 0.0049 | 0.0065 | 0.0091 | 0.0118 | 60% |
| Ce–F | 2.410 | 1 | 0.0036 | 0.0039 | 0.0052 | 0.0068 | 0.0096 | 0.0125 | 65% |
| Ce–F | 2.415 | 1 | 0.0038 | 0.0041 | 0.0055 | 0.0073 | 0.0104 | 0.0135 | 71% |
| Ce–F | 2.417 | 1 | 0.0035 | 0.0038 | 0.0050 | 0.0066 | 0.0092 | 0.0120 | 57% |
| Ce–F | 2.418 | 1 | 0.0036 | 0.0039 | 0.0051 | 0.0067 | 0.0094 | 0.0122 | 57% |
| Ce–F | 2.419 | 1 | 0.0035 | 0.0038 | 0.0050 | 0.0066 | 0.0092 | 0.0120 | 59% |
| Ce–F | 2.419 | 1 | 0.0035 | 0.0038 | 0.0050 | 0.0067 | 0.0093 | 0.0122 | 58% |
| Ce–F | 2.422 | 1 | 0.0035 | 0.0038 | 0.0050 | 0.0067 | 0.0094 | 0.0122 | 57% |
| Ce–F | 2.425 | 1 | 0.0036 | 0.0039 | 0.0051 | 0.0068 | 0.0095 | 0.0124 | 57% |
| Ce–F | 2.426 | 1 | 0.0037 | 0.0041 | 0.0054 | 0.0072 | 0.0101 | 0.0132 | 55% |
| Ce–F | 2.427 | 1 | 0.0036 | 0.0040 | 0.0052 | 0.0070 | 0.0098 | 0.0127 | 56% |
| Ce–F | 2.429 | 1 | 0.0036 | 0.0040 | 0.0052 | 0.0070 | 0.0098 | 0.0128 | 55% |
| Ce–F | 2.431 | 1 | 0.0036 | 0.0039 | 0.0052 | 0.0069 | 0.0097 | 0.0126 | 56% |
| Ce–F | 2.431 | 1 | 0.0039 | 0.0043 | 0.0058 | 0.0078 | 0.0110 | 0.0144 | 61% |
| Ce–F | 2.432 | 1 | 0.0039 | 0.0043 | 0.0058 | 0.0078 | 0.0111 | 0.0144 | 63% |
| Ce–F | 2.433 | 1 | 0.0036 | 0.0039 | 0.0052 | 0.0069 | 0.0098 | 0.0127 | 59% |
| Ce–F | 2.434 | 1 | 0.0036 | 0.0039 | 0.0052 | 0.0070 | 0.0098 | 0.0128 | 57% |
| Ce–F | 2.435 | 1 | 0.0039 | 0.0043 | 0.0058 | 0.0078 | 0.0110 | 0.0144 | 65% |
| Ce–F | 2.436 | 1 | 0.0036 | 0.0040 | 0.0053 | 0.0070 | 0.0098 | 0.0128 | 55% |
| Ce–F | 2.436 | 1 | 0.0036 | 0.0039 | 0.0052 | 0.0070 | 0.0098 | 0.0128 | 56% |
| Ce–F | 2.439 | 1 | 0.0038 | 0.0041 | 0.0056 | 0.0075 | 0.0105 | 0.0137 | 54% |
| Ce–F | 2.439 | 1 | 0.0040 | 0.0044 | 0.0060 | 0.0081 | 0.0115 | 0.0150 | 63% |
| Ce–F | 2.441 | 1 | 0.0038 | 0.0042 | 0.0056 | 0.0075 | 0.0107 | 0.0139 | 55% |
| Ce–F | 2.442 | 1 | 0.0039 | 0.0043 | 0.0058 | 0.0078 | 0.0110 | 0.0144 | 54% |
| Ce–F | 2.443 | 1 | 0.0039 | 0.0043 | 0.0058 | 0.0078 | 0.0110 | 0.0144 | 51% |
| Ce–F | 2.446 | 1 | 0.0038 | 0.0043 | 0.0058 | 0.0077 | 0.0110 | 0.0143 | 53% |
| Ce–F | 2.446 | 1 | 0.0040 | 0.0044 | 0.0059 | 0.0080 | 0.0114 | 0.0148 | 62% |
| Ce–F | 2.448 | 1 | 0.0037 | 0.0041 | 0.0054 | 0.0073 | 0.0102 | 0.0134 | 57% |
| Ce–F | 2.448 | 1 | 0.0038 | 0.0042 | 0.0057 | 0.0076 | 0.0108 | 0.0141 | 54% |
| Ce–F | 2.453 | 1 | 0.0039 | 0.0043 | 0.0059 | 0.0080 | 0.0113 | 0.0148 | 59% |
| Ce–F | 2.455 | 1 | 0.0040 | 0.0044 | 0.0060 | 0.0081 | 0.0115 | 0.0150 | 51% |
| Ce–F | 2.460 | 1 | 0.0041 | 0.0046 | 0.0063 | 0.0086 | 0.0122 | 0.0159 | 49% |
| Ce–F | 2.461 | 1 | 0.0040 | 0.0045 | 0.0062 | 0.0084 | 0.0119 | 0.0155 | 59% |
| Ce–F | 2.471 | 1 | 0.0042 | 0.0047 | 0.0066 | 0.0090 | 0.0129 | 0.0169 | 48% |
| Ce–F | 2.476 | 1 | 0.0041 | 0.0046 | 0.0063 | 0.0086 | 0.0122 | 0.0160 | 47% |
| Ce–F | 2.478 | 1 | 0.0043 | 0.0049 | 0.0069 | 0.0095 | 0.0135 | 0.0177 | 59% |
| Ce–F | 2.478 | 1 | 0.0040 | 0.0045 | 0.0062 | 0.0084 | 0.0120 | 0.0157 | 48% |
| Ce–F | 2.498 | 1 | 0.0044 | 0.0050 | 0.0071 | 0.0098 | 0.0140 | 0.0184 | 43% |
| Ce–F | 2.500 | 1 | 0.0043 | 0.0050 | 0.0070 | 0.0096 | 0.0138 | 0.0181 | 48% |
| Ce–F | 2.500 | 1 | 0.0044 | 0.0051 | 0.0074 | 0.0101 | 0.0146 | 0.0191 | 52% |
| Ce–F | 2.502 | 1 | 0.0045 | 0.0052 | 0.0074 | 0.0102 | 0.0147 | 0.0193 | 51% |
| Ce–F | 2.511 | 1 | 0.0044 | 0.0050 | 0.0072 | 0.0099 | 0.0142 | 0.0186 | 44% |
| Ce–F | 2.522 | 1 | 0.0046 | 0.0054 | 0.0078 | 0.0108 | 0.0155 | 0.0204 | 41% |
| Ce–F | 2.544 | 1 | 0.0047 | 0.0056 | 0.0082 | 0.0113 | 0.0163 | 0.0215 | 39% |
| Ce–F | 2.564 | 1 | 0.0052 | 0.0065 | 0.0099 | 0.0140 | 0.0203 | 0.0267 | 38% |
| Zn–Te | 2.580 | 1 | 0.0020 | 0.0023 | 0.0034 | 0.0048 | 0.0069 | 0.0090 | 84% |
| Zn–Te | 2.581 | 1 | 0.0020 | 0.0023 | 0.0034 | 0.0048 | 0.0069 | 0.0091 | 84% |
| Zn–Te | 2.589 | 1 | 0.0020 | 0.0024 | 0.0036 | 0.0050 | 0.0072 | 0.0095 | 81% |
| Zn–Te | 2.594 | 1 | 0.0020 | 0.0025 | 0.0037 | 0.0052 | 0.0076 | 0.0100 | 83% |
| Zn–Te | 2.597 | 1 | 0.0021 | 0.0024 | 0.0036 | 0.0051 | 0.0074 | 0.0097 | 82% |
| Zn–Te | 2.600 | 1 | 0.0021 | 0.0025 | 0.0037 | 0.0052 | 0.0076 | 0.0100 | 82% |
| Zn–Te | 2.600 | 1 | 0.0021 | 0.0024 | 0.0037 | 0.0051 | 0.0075 | 0.0098 | 81% |
| Zn–Te | 2.606 | 1 | 0.0021 | 0.0025 | 0.0037 | 0.0052 | 0.0076 | 0.0100 | 78% |
| Zn–Te | 2.606 | 1 | 0.0022 | 0.0027 | 0.0042 | 0.0059 | 0.0086 | 0.0113 | 84% |
| Zn–Te | 2.608 | 1 | 0.0021 | 0.0025 | 0.0038 | 0.0053 | 0.0078 | 0.0102 | 79% |
| Zn–Te | 2.612 | 1 | 0.0021 | 0.0025 | 0.0039 | 0.0054 | 0.0079 | 0.0104 | 78% |
| Zn–Te | 2.612 | 1 | 0.0021 | 0.0025 | 0.0039 | 0.0054 | 0.0079 | 0.0104 | 79% |
| Zn–Te | 2.614 | 1 | 0.0022 | 0.0026 | 0.0040 | 0.0056 | 0.0081 | 0.0107 | 79% |
| Zn–Te | 2.617 | 1 | 0.0022 | 0.0026 | 0.0040 | 0.0057 | 0.0083 | 0.0109 | 79% |
| Zn–Te | 2.620 | 1 | 0.0022 | 0.0026 | 0.0040 | 0.0056 | 0.0081 | 0.0107 | 83% |
| Zn–Te | 2.621 | 1 | 0.0022 | 0.0027 | 0.0042 | 0.0059 | 0.0086 | 0.0113 | 84% |
| Zn–Te | 2.622 | 1 | 0.0021 | 0.0025 | 0.0039 | 0.0054 | 0.0079 | 0.0104 | 82% |
| Zn–Te | 2.625 | 1 | 0.0023 | 0.0028 | 0.0043 | 0.0060 | 0.0088 | 0.0116 | 85% |
| Zn–Te | 2.627 | 1 | 0.0022 | 0.0027 | 0.0041 | 0.0058 | 0.0085 | 0.0112 | 76% |
| Zn–Te | 2.631 | 1 | 0.0022 | 0.0027 | 0.0042 | 0.0059 | 0.0086 | 0.0113 | 77% |
| Zn–Te | 2.631 | 1 | 0.0022 | 0.0027 | 0.0042 | 0.0059 | 0.0085 | 0.0113 | 79% |
| Zn–Te | 2.641 | 1 | 0.0023 | 0.0028 | 0.0044 | 0.0062 | 0.0091 | 0.0120 | 82% |
| Zn–Te | 2.642 | 1 | 0.0023 | 0.0029 | 0.0045 | 0.0063 | 0.0092 | 0.0122 | 76% |
| Zn–Te | 2.642 | 1 | 0.0023 | 0.0029 | 0.0046 | 0.0066 | 0.0096 | 0.0127 | 78% |
| Zn–Te | 2.643 | 1 | 0.0023 | 0.0029 | 0.0045 | 0.0064 | 0.0094 | 0.0124 | 80% |
| Zn–Te | 2.649 | 1 | 0.0023 | 0.0029 | 0.0045 | 0.0064 | 0.0093 | 0.0123 | 75% |
| Zn–Te | 2.654 | 1 | 0.0023 | 0.0029 | 0.0046 | 0.0065 | 0.0095 | 0.0126 | 79% |
| Zn–Te | 2.656 | 1 | 0.0023 | 0.0029 | 0.0047 | 0.0066 | 0.0097 | 0.0128 | 75% |
| Zn–Te | 2.657 | 1 | 0.0023 | 0.0029 | 0.0046 | 0.0065 | 0.0096 | 0.0126 | 75% |
| Zn–Te | 2.661 | 1 | 0.0024 | 0.0031 | 0.0050 | 0.0072 | 0.0105 | 0.0139 | 68% |
| Zn–Te | 2.664 | 1 | 0.0025 | 0.0032 | 0.0051 | 0.0073 | 0.0108 | 0.0142 | 83% |
| Zn–Te | 2.668 | 1 | 0.0025 | 0.0031 | 0.0050 | 0.0071 | 0.0105 | 0.0138 | 77% |
| Zn–Te | 2.668 | 1 | 0.0025 | 0.0032 | 0.0051 | 0.0072 | 0.0106 | 0.0140 | 75% |
| Zn–Te | 2.669 | 1 | 0.0024 | 0.0031 | 0.0050 | 0.0072 | 0.0105 | 0.0139 | 76% |
| Zn–Te | 2.675 | 1 | 0.0025 | 0.0032 | 0.0052 | 0.0075 | 0.0109 | 0.0144 | 76% |
| Zn–Te | 2.704 | 1 | 0.0027 | 0.0036 | 0.0059 | 0.0084 | 0.0124 | 0.0164 | 70% |
| Zn–Te | 2.709 | 1 | 0.0028 | 0.0040 | 0.0068 | 0.0098 | 0.0144 | 0.0191 | 68% |
| Zn–Te | 2.714 | 1 | 0.0026 | 0.0037 | 0.0061 | 0.0088 | 0.0129 | 0.0171 | 79% |
| Zn–Te | 2.724 | 1 | 0.0027 | 0.0038 | 0.0063 | 0.0090 | 0.0133 | 0.0176 | 68% |
| Zn–Te | 2.727 | 1 | 0.0028 | 0.0038 | 0.0063 | 0.0091 | 0.0134 | 0.0178 | 68% |
| Zn–Te | 2.733 | 1 | 0.0028 | 0.0041 | 0.0069 | 0.0100 | 0.0148 | 0.0196 | 66% |
| Zn–Te | 2.776 | 1 | 0.0033 | 0.0054 | 0.0095 | 0.0139 | 0.0205 | 0.0273 | 59% |
| Zn–Te | 2.780 | 1 | 0.0035 | 0.0057 | 0.0101 | 0.0148 | 0.0220 | 0.0292 | 52% |
| Te–Te | 2.746 | 1 | 0.0014 | 0.0016 | 0.0024 | 0.0034 | 0.0049 | 0.0064 | 85% |
| Te–Te | 2.747 | 1 | 0.0014 | 0.0017 | 0.0025 | 0.0035 | 0.0050 | 0.0066 | 87% |
| Te–Te | 2.799 | 1 | 0.0016 | 0.0021 | 0.0033 | 0.0047 | 0.0069 | 0.0091 | 83% |
| Te–Te | 2.890 | 1 | 0.0022 | 0.0035 | 0.0061 | 0.0089 | 0.0132 | 0.0175 | 71% |
| Te–Te | 3.080 | 1 | 0.0028 | 0.0055 | 0.0101 | 0.0148 | 0.0221 | 0.0294 | 53% |

Where a shell is narrow, a measurement sees its thermal σ² and the static variance of its lengths added together. By kind, and split at any gap of over 0.2 Å, these are:

| Pair | Contacts in the primitive cell | Mean length (Å) | Static variance (Å²) | Thermal σ² at 20 K (Å²) | At 300 K | Range of lengths (Å) | Range of σ² at 300 K |
| --- | --- | --- | --- | --- | --- | --- | --- |
| F–F | 72 | 2.835 | 0.0394 | 0.0067 | 0.0144 | 2.533 to 3.191 | 0.0087 to 0.0216 |
| Zn–F | 5 | 2.098 | 0.0007 | 0.0047 | 0.0110 | 2.063 to 2.125 | 0.0079 to 0.0143 |
| Te–F | 9 | 3.294 | 0.0101 | 0.0050 | 0.0167 | 3.087 to 3.385 | 0.0135 to 0.0195 |
| Ce–F | 64 | 2.425 | 0.0033 | 0.0037 | 0.0074 | 2.266 to 2.564 | 0.0043 to 0.0140 |
| Zn–Te | 43 | 2.648 | 0.0024 | 0.0024 | 0.0068 | 2.580 to 2.780 | 0.0048 to 0.0148 |
| Te–Te | 5 | 2.852 | 0.0157 | 0.0019 | 0.0071 | 2.746 to 3.080 | 0.0034 to 0.0148 |

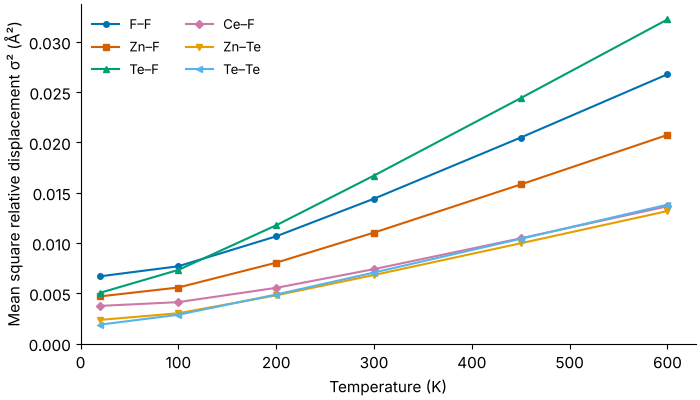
The mean σ² of each kind of near contact in S8. A stiff bond has a small value that rises slowly.

#### Pair distribution

Every pair within 13.5 Å adds a Gaussian of variance σ² at its distance. With ρᵢⱼ(r) the pairs of two elements per Å and per atom, each counted from both of its atoms, ρ the atoms per Å³ and w an element's weight, G(r) = Σ wᵢ·wⱼ·ρᵢⱼ(r)/(⟨w⟩²·r) − 4πr·ρ. Here ρ = 1/21.560. For X-rays w is taken as the atomic number, and for neutrons it is the natural element's scattering length in pymatgen's table. At 300 K, in 1/Å²:

| r (Å) | X-rays | neutrons |
| --- | --- | --- |
| 1.20 | −0.70 | −0.70 |
| 1.30 | −0.76 | −0.76 |
| 1.40 | −0.82 | −0.82 |
| 1.50 | −0.87 | −0.87 |
| 1.60 | −0.93 | −0.93 |
| 1.70 | −0.99 | −0.99 |
| 1.80 | −1.05 | −1.04 |
| 1.90 | −1.09 | −1.05 |
| 2.00 | −1.11 | −0.94 |
| 2.10 | −1.13 | −0.91 |
| 2.20 | −1.06 | −0.82 |
| 2.30 | −0.39 | 0.25 |
| 2.40 | 0.51 | 1.76 |
| 2.50 | 1.04 | 2.10 |
| 2.60 | 2.68 | 3.10 |
| 2.70 | 1.86 | 2.30 |
| 2.80 | −0.11 | 0.36 |
| 2.90 | −1.19 | −0.56 |
| 3.00 | −1.46 | −0.73 |
| 3.10 | −1.51 | −0.84 |
| 3.20 | −1.32 | −0.95 |
| 3.30 | −1.04 | −0.92 |
| 3.40 | −0.87 | −0.75 |
| 3.50 | −0.76 | −0.49 |
| 3.60 | −0.42 | −0.23 |
| 3.70 | 0.32 | 0.01 |
| 3.80 | −0.18 | −0.15 |
| 3.90 | −0.46 | −0.33 |
| 4.00 | 1.08 | −0.11 |
| 4.10 | 2.45 | 0.19 |
| 4.20 | 1.46 | 0.35 |
| 4.30 | 1.33 | 1.12 |
| 4.40 | 1.54 | 1.75 |
| 4.50 | 1.26 | 1.59 |
| 4.60 | 0.56 | 0.95 |
| 4.70 | −0.11 | 0.20 |
| 4.80 | −0.42 | −0.44 |
| 4.90 | −0.36 | −0.71 |
| 5.00 | −0.11 | −0.61 |
| 5.10 | −0.10 | −0.58 |
| 5.20 | −0.39 | −0.65 |
| 5.30 | −0.66 | −0.57 |
| 5.40 | −0.70 | −0.43 |
| 5.50 | −0.61 | −0.29 |
| 5.60 | −0.57 | −0.17 |
| 5.70 | −0.51 | 0.06 |
| 5.80 | −0.21 | 0.46 |
| 5.90 | 0.21 | 0.68 |
| 6.00 | 0.51 | 0.62 |
| 6.10 | 0.67 | 0.64 |
| 6.20 | 0.76 | 0.86 |
| 6.30 | 0.51 | 0.71 |
| 6.40 | 0.00 | 0.04 |
| 6.50 | −0.18 | −0.47 |
| 6.60 | 0.16 | −0.52 |
| 6.70 | −0.19 | −0.51 |
| 6.80 | −1.04 | −0.67 |
| 6.90 | −1.33 | −0.87 |
| 7.00 | −1.18 | −0.92 |
| 7.10 | −0.65 | −0.65 |
| 7.20 | 0.28 | −0.11 |
| 7.30 | 0.86 | 0.22 |
| 7.40 | 0.54 | 0.13 |
| 7.50 | −0.06 | 0.07 |
| 7.60 | −0.37 | 0.20 |
| 7.70 | −0.40 | 0.29 |
| 7.80 | −0.37 | 0.20 |
| 7.90 | −0.39 | 0.05 |
| 8.00 | −0.24 | 0.07 |

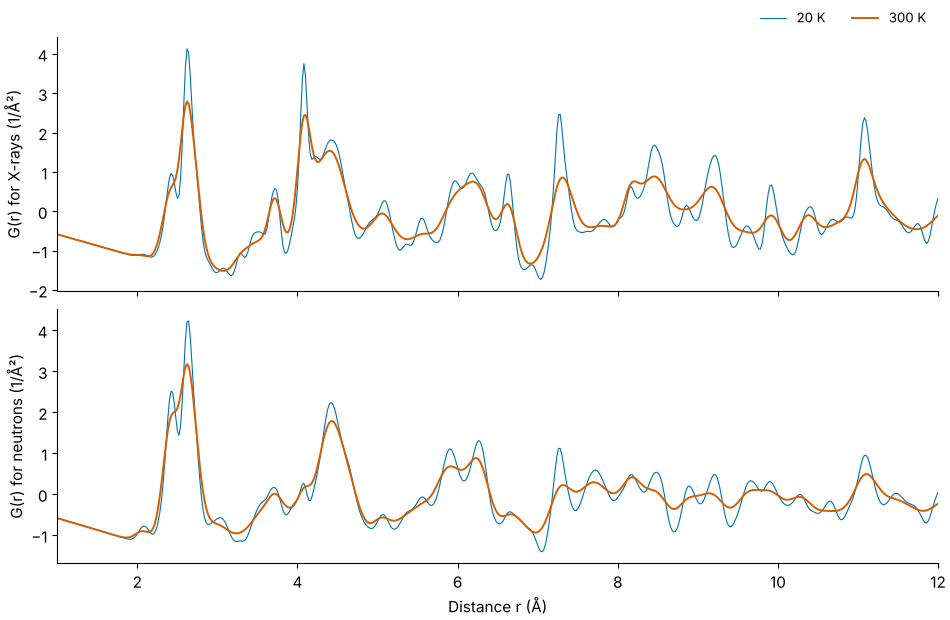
The reduced pair distribution function of S8 at 20 and 300 K, weighted for X-rays and for neutrons. The peaks' widths come from harmonic vibration alone, with no instrument's blur.

#### Kinetic energies and isotopes

An atom's kinetic energy K is half of its share of every mode's energy, and its mean force constant is its mass times its mean square angular frequency. K exceeds the classical 3kT/2 by an amount that, when hot, goes as the force constant over the mass, so among one element's sites the stiffest draws the heavy isotopes most. Modes too soft to count elsewhere are given their classical energy here. For a nominal isotope one unit heavier than the element's mean mass m, whether or not it has one, ln β = (K/kT − 3/2)/(m + 1), to first order in the mass. For the first site below at 300 K that is (45.008/25.852 − 1.5)/(19.00 + 1) = 12.05×10⁻³. Between two phases at equilibrium the difference of their 1000 ln β is the vibrational part of the fractionation, per thousand. In the heaviest elements the nucleus's size matters more.

| Element | Atoms | Nearest neighbour (Å) | K at 20 K (meV) | K at 300 K | K at 600 K | Force constant (N/m) | 1000 ln β at 300 K | At 600 K |
| --- | --- | --- | --- | --- | --- | --- | --- | --- |
| F | 1 | 2.383 | 26.391 | 45.008 | 80.765 | 98 | 12.05 | 3.10 |
| F | 1 | 2.295 | 24.870 | 44.590 | 80.553 | 91 | 11.24 | 2.90 |
| F | 1 | 2.396 | 25.237 | 44.460 | 80.475 | 89 | 10.99 | 2.82 |
| F | 1 | 2.385 | 26.237 | 44.948 | 80.734 | 97 | 11.93 | 3.07 |
| F | 1 | 2.429 | 25.487 | 44.584 | 80.541 | 91 | 11.23 | 2.89 |
| F | 1 | 2.384 | 27.268 | 45.398 | 80.971 | 104 | 12.80 | 3.30 |
| F | 1 | 2.396 | 26.303 | 44.986 | 80.754 | 97 | 12.01 | 3.09 |
| F | 1 | 2.387 | 26.241 | 44.925 | 80.721 | 96 | 11.89 | 3.06 |
| F | 1 | 2.418 | 25.920 | 44.775 | 80.642 | 94 | 11.60 | 2.98 |
| F | 1 | 2.068 | 22.868 | 43.653 | 80.060 | 76 | 9.43 | 2.42 |
| F | 1 | 2.389 | 24.560 | 44.195 | 80.337 | 85 | 10.48 | 2.69 |
| F | 1 | 2.381 | 26.159 | 44.894 | 80.705 | 96 | 11.83 | 3.05 |
| F | 1 | 2.401 | 24.777 | 44.257 | 80.369 | 86 | 10.60 | 2.72 |
| F | 1 | 2.404 | 24.879 | 44.300 | 80.390 | 86 | 10.68 | 2.74 |
| F | 1 | 2.125 | 22.179 | 43.300 | 79.871 | 70 | 8.75 | 2.24 |
| F | 1 | 2.118 | 21.129 | 42.869 | 79.646 | 63 | 7.91 | 2.02 |
| F | 1 | 2.063 | 23.588 | 43.966 | 80.225 | 81 | 10.03 | 2.58 |
| F | 1 | 2.366 | 25.285 | 44.529 | 80.514 | 90 | 11.12 | 2.86 |
| F | 1 | 2.296 | 24.323 | 44.456 | 80.484 | 89 | 10.98 | 2.83 |
| F | 1 | 2.407 | 26.794 | 45.168 | 80.849 | 100 | 12.36 | 3.18 |
| F | 1 | 2.427 | 25.554 | 44.617 | 80.558 | 91 | 11.29 | 2.90 |
| F | 1 | 2.266 | 25.457 | 44.948 | 80.746 | 97 | 11.93 | 3.08 |
| F | 1 | 2.382 | 25.689 | 44.655 | 80.578 | 92 | 11.37 | 2.92 |
| F | 1 | 2.114 | 22.048 | 43.234 | 79.836 | 69 | 8.62 | 2.21 |
| Zn | 1 | 2.068 | 13.393 | 40.548 | 78.450 | 93 | 1.03 | 0.26 |
| Zn | 1 | 2.125 | 13.481 | 40.598 | 78.476 | 96 | 1.06 | 0.27 |
| Zn | 1 | 2.606 | 13.191 | 40.493 | 78.421 | 90 | 1.00 | 0.25 |
| Zn | 1 | 2.631 | 12.449 | 40.301 | 78.324 | 80 | 0.89 | 0.22 |
| Zn | 1 | 2.114 | 13.292 | 40.540 | 78.446 | 93 | 1.03 | 0.26 |
| Zn | 1 | 2.118 | 13.341 | 40.567 | 78.460 | 94 | 1.04 | 0.26 |
| Zn | 1 | 2.589 | 13.438 | 40.566 | 78.459 | 94 | 1.04 | 0.26 |
| Zn | 1 | 2.621 | 11.526 | 40.137 | 78.241 | 71 | 0.79 | 0.20 |
| Zn | 1 | 2.622 | 12.236 | 40.286 | 78.317 | 79 | 0.88 | 0.22 |
| Zn | 1 | 2.620 | 11.541 | 40.156 | 78.251 | 72 | 0.80 | 0.20 |
| Zn | 1 | 2.612 | 12.695 | 40.371 | 78.359 | 84 | 0.93 | 0.23 |
| Zn | 1 | 2.063 | 13.936 | 40.705 | 78.531 | 101 | 1.12 | 0.28 |
| Te | 1 | 2.612 | 9.718 | 39.764 | 78.052 | 101 | 0.30 | 0.07 |
| Te | 1 | 2.597 | 10.310 | 39.885 | 78.114 | 113 | 0.33 | 0.08 |
| Te | 1 | 2.606 | 9.823 | 39.867 | 78.105 | 111 | 0.33 | 0.08 |
| Te | 1 | 2.594 | 10.805 | 40.011 | 78.178 | 126 | 0.37 | 0.09 |
| Te | 1 | 2.600 | 10.322 | 39.896 | 78.119 | 114 | 0.34 | 0.08 |
| Te | 1 | 2.642 | 9.458 | 39.747 | 78.044 | 99 | 0.29 | 0.07 |
| Te | 1 | 2.600 | 10.835 | 39.998 | 78.171 | 125 | 0.37 | 0.09 |
| Te | 1 | 2.580 | 10.081 | 39.823 | 78.082 | 107 | 0.31 | 0.08 |
| Te | 1 | 2.581 | 11.061 | 40.065 | 78.205 | 132 | 0.39 | 0.10 |
| Te | 1 | 2.668 | 9.992 | 39.810 | 78.076 | 105 | 0.31 | 0.08 |
| Te | 1 | 2.614 | 10.476 | 39.903 | 78.122 | 115 | 0.34 | 0.09 |
| Te | 1 | 2.608 | 10.392 | 39.869 | 78.105 | 111 | 0.33 | 0.08 |
| Te | 1 | 2.620 | 9.719 | 39.759 | 78.050 | 100 | 0.30 | 0.07 |
| Te | 1 | 2.617 | 10.447 | 39.894 | 78.118 | 114 | 0.34 | 0.08 |
| Te | 1 | 2.669 | 9.221 | 39.696 | 78.018 | 94 | 0.28 | 0.07 |
| Te | 1 | 2.621 | 10.448 | 39.961 | 78.153 | 121 | 0.36 | 0.09 |
| Ce | 1 | 2.382 | 13.007 | 40.744 | 78.557 | 224 | 0.54 | 0.14 |
| Ce | 1 | 2.304 | 13.639 | 40.801 | 78.585 | 230 | 0.55 | 0.14 |
| Ce | 1 | 2.381 | 13.092 | 40.669 | 78.517 | 215 | 0.52 | 0.13 |
| Ce | 1 | 2.266 | 13.325 | 40.766 | 78.569 | 226 | 0.55 | 0.14 |
| Ce | 1 | 2.294 | 13.293 | 40.755 | 78.563 | 225 | 0.54 | 0.14 |
| Ce | 1 | 2.366 | 13.152 | 40.762 | 78.566 | 226 | 0.54 | 0.14 |
| Ce | 1 | 2.295 | 13.289 | 40.750 | 78.560 | 224 | 0.54 | 0.14 |
| Ce | 1 | 2.296 | 13.352 | 40.766 | 78.568 | 226 | 0.55 | 0.14 |

### Limits

As a test, six supercells were drawn from the harmonic phonons' own distribution of displacements, with zero-point motion. This is the rms force that the harmonic constants miss in them, as a share of the whole, at the first of 100, 300 and 600 K where it passes 40%. The test's supercell is smaller than the phonons', and has harmonic constants of its own. A large share need not shift an element's mean frequency much.

| T (K) | All atoms of S8 | F | Zn | Te | Ce |
| --- | --- | --- | --- | --- | --- |
| 600 | 39% | 39% | 47% | 35% | 36% |

The motion is harmonic, so the peaks are symmetric. These values have no error bar of their own. The potential has no spins, so magnetic order, its heat capacity and its coupling to the lattice are left out. For Zn in S8 47% of the rms force isn't harmonic at 600 K, so that element's motion is rough from there. No separate long-range electric term is added to the phonons, so the splitting of longitudinal from transverse optical modes is missing at Γ and rough near it. The Te–F shell has no clear end, as the next distance after 3.385 Å is 3.475 Å. A shell ends at the widest gap in its distances that begins within 1.35 times the shortest. For loose contacts a small change of structure can move that end far, so their counts and means can't be compared between polymorphs. The F–F contacts stop at 3.191 Å, and the next is at 3.354 Å. The Te–F contacts stop at 3.385 Å, and the next is at 3.475 Å.
